# Simulated properties of Ba4Ti3Si3, polymorph S3

Ba4Ti3Si3 is treated as an alloy, with no charges. A structure search gave the polymorphs and their orderings their names. “The learned potential” is the interatomic potential of that search. Our DFT code, like VASP, is a plane-wave DFT code. These logs supplement a report on the compound, whose other calculations supply the inputs that aren't derived here.

S3, an ordered state, as relaxed in r²SCAN+rVV10 with no U, in fractional coordinates:
Cm; a 6.040, b 6.040, c 38.454, α 90.0, β 90.0, γ 90.0
Ba 2a 0.570 0.000 0.347
Ba 2a 0.570 0.000 0.610
Ba 2a 0.071 0.000 0.246
Ba 2a 0.571 0.000 0.881
Ba 2a 0.069 0.000 0.448
Ba 2a 0.071 0.000 0.983
Ba 2a 0.571 0.000 0.084
Ba 2a 0.070 0.000 0.720
Ti 4b 0.319 0.750 0.529
Ti 4b 0.320 0.250 0.800
Ti 4b 0.321 0.750 0.165
Si 2a 0.570 0.000 0.763
Si 2a 0.071 0.000 0.127
Si 2a 0.070 0.000 0.838
Si 2a 0.571 0.000 0.202
Si 2a 0.569 0.000 0.492
Si 2a 0.069 0.000 0.567
Ba has 12 or 16 neighbours at 3.44–4.94 Å (uncounted ones from 4.54); Ti has 12 neighbours at 2.58–3.77 Å; Si has 8 neighbours at 2.58–3.45 Å.

A calculation below may use another cell or other axes, or relax the structure again.

## Magnetism of Ba4Ti3Si3, polymorph S3

These runs are our DFT code's, and start from VASP's structure. Unless another functional is named they are based on r²SCAN, with a Hubbard U where the polymorph has one.

These runs look for the magnetic ground state. They fix a Hubbard U, try several fillings of the open shells, and go on to compare spin orders where there are any to compare.

Starting structure, polymorph S3, as r²SCAN+rVV10 relaxed it
atoms  volume (Å³ an atom)
20     35.072

The state that goes on, after relaxation of the cell and atoms in r²SCAN+D4, polymorph S3
state    atoms  volume (Å³ an atom)  space group  E (eV)        gap (eV)  moments (μB)
start 1  20     34.54                P4/nmm       -66585.72373  0.0       Ti +0.79,+0.79,+0.79,+0.89,+0.89,+0.79

The primitive cell to which the supercells and wavevectors below refer, and its spins, polymorph S3
a =   2.9962  -2.9962   0.0008  (Å; length 4.237)
b =   2.9963   2.9963   0.0006  (Å; length 4.237)
c =   0.0032  -0.0018  38.4744  (Å; length 38.474)
element  fractional position   moment (μB)
Ti       0.4306 0.9306 0.5318  +0.79
Ti       0.9305 0.4307 0.5318  +0.79
Ti       0.9307 0.4297 0.7975  +0.79
Ti       0.4284 0.9312 0.1647  +0.90
Ti       0.9285 0.4311 0.1647  +0.90
Ti       0.4306 0.9296 0.7975  +0.79

The order that is called the lowest from here on, polymorph S3
uudddduudddd in 100/011/002
By total energy a primitive cell, a run in another supercell lies below it, because the two supercells' parallel starts differ by more than its lead over that run. That can come from their k-meshes, or from a parallel start trapped in a higher state, which would flatter its supercell's orders, so this order may not be the lowest.

Heisenberg fit, E = −Σ J s·s′ over pairs of unit spins within 13.5 Å, polymorph S3: 12 orders, rms energy 59.467 meV, rms miss of an order that is left out 39.460 meV
pair   distance (Å)  pairs a cell  J (meV)         error (meV)
Ti–Ti  3.00–3.00     12            not determined
Ti–Ti  4.24–4.24     12            8.334           75.335
Ti–Ti  5.99–5.99     12            not determined
Ti–Ti  6.70–6.70     24            not determined
Ti–Ti  8.47–8.47     12            not determined
Ti–Ti  8.99–8.99     12            not determined
Ti–Ti  9.47–9.48     24            not determined
Ti–Ti  10.22–10.22   2             not determined
Ti–Ti  10.65–10.65   8             not determined
Ti–Ti  10.80–10.80   24            not determined
Ti–Ti  11.06–11.07   8             not determined
Ti–Ti  11.85–11.85   8             not determined
Ti–Ti  11.98–11.99   12            not determined
Ti–Ti  12.22–12.22   16            not determined
Ti–Ti  12.35–12.35   24            not determined
Ti–Ti  12.71–12.71   12            not determined
Ti–Ti  13.28–13.28   8             not determined
Ti–Ti  13.40–13.40   24            not determined

Our DFT code, HSE06, polymorph S3, the lowest order, run in supercell 100/011/002
Crystal: 40 atoms, lattice volume = 1381.614 Å³
Magnetization: -8.8158 μB (171.5921 up, 180.4079 down)
Absolute magnetization: 26.8839 μB (∫|ρ↑−ρ↓|, with the PAW one-centre terms)
E sigma→0 (E₀):  -132908.056680 eV

Our DFT code, HSE06, polymorph S3, a rival (uuuuuu in 100/010/001), run in supercell 100/011/002
Crystal: 40 atoms, lattice volume = 1381.614 Å³
Magnetization: 25.7216 μB (188.8608 up, 163.1392 down)
Absolute magnetization: 28.7348 μB (∫|ρ↑−ρ↓|, with the PAW one-centre terms)
E sigma→0 (E₀):  -132907.927458 eV

No Monte Carlo for polymorph S3, as the fit doesn't determine the couplings: it misses an order that is left out by over two fifths of the rms energy
range of the orders' energies, a spin, over k_B (K): 253

The lowest order after its own relaxation in r²SCAN+D4, polymorph S3. A supercell has its own k-mesh, so this energy doesn't compare with the primitive cell's
state         atoms  volume (Å³ an atom)  space group  E (eV)         gap (eV)  moments (μB)
lowest order  40     34.704               P4mm         -133171.58126  0.0       Ti |m| 0.79 to 0.88



Our DFT code, the lowest of the runs with spin–orbit coupling, polymorph S3. Fully relativistic potentials give this energy a zero of its own
Magnetization: |M| = 4.7899 μB,  M = (-0.0070, -0.0300, -4.7898) μB
E sigma→0 (E₀):  -132942.648434 eV

On the structure relaxed in r2SCAN+D4, polymorph S3 (40 atoms, P4mm, 34.704 Å³ an atom). The gaps are between the points of a coarse k-mesh, and so are upper limits
method and order           E (eV)         gap (eV)  net moment (μB)  moments (μB)
r2SCAN+D4, lowest order    -133171.54507  0.0       -4.67            Ti |m| 0.80 to 0.88
r2SCAN+D4, parallel spins  -133171.33983  0.0       14.44            Ti |m| 0.76 to 0.89
HSE06+D4, lowest order     -132915.45479  0.0       -5.25            Si |m| 0.03 to 0.11 Ti |m| 0.27 to 0.99 Ba |m| 0.01 to 0.30
runs in which some moments turned over or changed size, to under a third, and which so ended in another state than they started in: the third row

The lowest order's own cell after that relaxation, and its moments over 0.3 μB, polymorph S3
a =  -3.0077   3.0077  -0.0005  (Å; length 4.254)
b =   5.9968   5.9968   0.0008  (Å; length 8.481)
c =   2.9988   2.9989 -38.4815  (Å; length 38.714)
element  fractional position   moment (μB)
Ti       0.5695 0.7302 0.4703  +0.79
Ti       0.0695 0.4799 0.4708  +0.80
Ti       0.0697 0.6142 0.2016  -0.83
Ti       0.5710 0.5482 0.8346  -0.88
Ti       0.0710 0.2984 0.8340  -0.88
Ti       0.5697 0.8645 0.2011  -0.83
Ti       0.5695 0.2302 0.4703  +0.79
Ti       0.0695 0.9799 0.4708  +0.80
Ti       0.0697 0.1143 0.2016  -0.83
Ti       0.5710 0.0482 0.8346  -0.88
Ti       0.0710 0.7984 0.8340  -0.88
Ti       0.5697 0.3645 0.2011  -0.83

Our DFT code, HSE06+D4, polymorph S3: the lowest order once more, with slower mixing, since none of the final hybrid runs ended in it. It is on the structure that r²SCAN+D4 relaxed, at 500 eV and on a 4×2×1 k-mesh
Crystal: 40 atoms, lattice volume = 1388.155 Å³
Magnetization: -5.2528 μB (173.3736 up, 178.6264 down)
Absolute magnetization: 21.9379 μB (∫|ρ↑−ρ↓|, with the PAW one-centre terms)
E sigma→0 (E₀):  -132915.454989 eV
gap on that mesh (eV): 0.000
element  moment in r²SCAN (μB)  in HSE06 (μB)
Ti       +0.79                  +0.98
Ti       +0.80                  +0.97
Ti       -0.83                  -0.27
Ti       -0.88                  -0.99
Ti       -0.88                  -0.99
Ti       -0.83                  -0.28
Ti       +0.79                  +0.98
Ti       +0.80                  +0.97
Ti       -0.83                  -0.27
Ti       -0.88                  -0.99
Ti       -0.88                  -0.99
Ti       -0.83                  -0.28
runs in which some moments turned over or changed size, to under a third, and which so ended in another state than they started in: this one

### Limits

An order is the lowest only among the collinear ones that were tried, and on the one state of the open shells that they started from. Any temperature is for classical spins with fitted couplings. For an open f shell that isn't half filled, those leave out the shell's large anisotropy, and the temperature is no prediction.

## Charges and bonding of Ba4Ti3Si3 in polymorph S3

It is one ordered structure, in space group P4mm.

Bader's analysis divides space at the surfaces across which the electron density has no gradient, so that each nucleus has a basin. The basins were found in the density of all electrons, rebuilt from the projector-augmented waves, with the weights of Yu and Trinkle in critic2. The smooth valence density was then added up in them, since a grid can't resolve the cusps at the nuclei.

The cell has 20 atoms, and these vectors in Å, which fix the axes x, y and z and all fractional coordinates: a₁ = (3.0199, -3.0200, 0.0009); a₂ = (3.0199, 3.0200, 0.0009); a₃ = (0.0054, 0.0000, 38.4545). The density is that of r²SCAN+rVV10 in VASP at 600 eV, on an 8×8×1 mesh of k-points, and is tabulated on a grid of 64×64×576 points.

```
       N       E                     dE             d eps       ncg     rms          rms(c)
DAV:   1     0.334802185668E+04    0.33480E+04   -0.69683E+04  4844   0.176E+03
DAV:   2     0.555394277398E+03   -0.27926E+04   -0.27285E+04  8366   0.122E+03
DAV:   3    -0.336359975829E+03   -0.89175E+03   -0.86644E+03  8828   0.630E+02
DAV:   4    -0.450364491645E+03   -0.11400E+03   -0.11074E+03  8768   0.322E+02
DAV:   5    -0.461358404127E+03   -0.10994E+02   -0.10405E+02  8560   0.117E+02
DAV:   6    -0.463590746138E+03   -0.22323E+01   -0.21147E+01  8856   0.389E+01    0.257E+01
DAV:   7    -0.387883302401E+03    0.75707E+02   -0.20480E+01  6584   0.347E+01    0.240E+01
DAV:   8    -0.377797866519E+03    0.10085E+02   -0.15440E+01  7704   0.169E+01    0.199E+01
DAV:   9    -0.369010435170E+03    0.87874E+01   -0.53314E+01  7056   0.310E+01    0.138E+01
DAV:  10    -0.367215194283E+03    0.17952E+01   -0.13140E+01  8440   0.195E+01    0.115E+01
DAV:  11    -0.367724844598E+03   -0.50965E+00   -0.63423E+00  7536   0.120E+01    0.102E+01
DAV:  12    -0.368646823904E+03   -0.92198E+00   -0.80885E+00  7608   0.120E+01    0.941E+00
DAV:  13    -0.369729264508E+03   -0.10824E+01   -0.41930E+00  7504   0.740E+00    0.707E+00
DAV:  14    -0.368797302743E+03    0.93196E+00   -0.26235E+00  7144   0.789E+00    0.479E+00
DAV:  15    -0.367932860951E+03    0.86444E+00   -0.42751E+00  7488   0.902E+00    0.435E+00
DAV:  16    -0.367921425599E+03    0.11435E-01   -0.56148E-01  7584   0.541E+00    0.323E+00
DAV:  17    -0.367953934583E+03   -0.32509E-01   -0.54790E-01  7440   0.400E+00    0.320E+00
DAV:  18    -0.367746911852E+03    0.20702E+00   -0.10708E+00  7760   0.285E+00    0.176E+00
DAV:  19    -0.367670249849E+03    0.76662E-01   -0.34097E-01  7584   0.222E+00    0.114E+00
DAV:  20    -0.367683789222E+03   -0.13539E-01   -0.56177E-02  8000   0.142E+00    0.114E+00
DAV:  21    -0.367672861003E+03    0.10928E-01   -0.23674E-02  8184   0.697E-01    0.984E-01
DAV:  22    -0.367671837936E+03    0.10231E-02   -0.93141E-02  7192   0.116E+00    0.539E-01
DAV:  23    -0.367670681381E+03    0.11566E-02   -0.15567E-02  8432   0.682E-01    0.522E-01
DAV:  24    -0.367671779664E+03   -0.10983E-02   -0.29674E-03  7768   0.356E-01    0.453E-01
DAV:  25    -0.367671653352E+03    0.12631E-03   -0.17663E-02  7056   0.517E-01    0.332E-01
DAV:  26    -0.367671591124E+03    0.62228E-04   -0.41069E-03  7576   0.286E-01    0.318E-01
DAV:  27    -0.367671326162E+03    0.26496E-03   -0.20180E-03  7472   0.254E-01    0.212E-01
DAV:  28    -0.367671144086E+03    0.18208E-03   -0.70540E-04  7608   0.143E-01    0.163E-01
DAV:  29    -0.367671187154E+03   -0.43067E-04   -0.70834E-04  7192   0.114E-01    0.152E-01
DAV:  30    -0.367671025111E+03    0.16204E-03   -0.42467E-04  7464   0.110E-01    0.896E-02
DAV:  31    -0.367671014925E+03    0.10186E-04   -0.41451E-04  7152   0.937E-02    0.452E-02
DAV:  32    -0.367671009287E+03    0.56384E-05   -0.94847E-05  4904   0.551E-02    0.338E-02
DAV:  33    -0.367671010115E+03   -0.82818E-06   -0.71442E-05  5536   0.552E-02    0.287E-02
DAV:  34    -0.367671007568E+03    0.25465E-05   -0.15038E-05  3576   0.395E-02
   1 F= -.36767101E+03 E0= -.36759360E+03  d E =-.154816E+00
```

This is critic2's table, with the atoms in order of atomic number. Volumes are in bohr³, each of 0.14818 Å³. The last column has the valence electrons in each basin, and the columns cp, ncp and mult, which label the sites, aren't used. Nor are Pop and Lap, the sums of the whole density and its Laplacian, which the cusps spoil.

```
* Integrated atomic properties
# Integrable properties 1 to 4
# Id   cp   ncp   Name  Z   mult     Volume            Pop             Lap          electrons
  1    1    1      Si   14  --   2.53494171E+02  1.57055918E+01 -9.43634973E-02  6.05694969E+00
  2    2    2      Si   14  --   2.44547584E+02  1.56529098E+01  1.02411610E-02  6.02090688E+00
  3    3    3      Si   14  --   2.44827230E+02  1.56323515E+01  2.48276995E-02  6.02269561E+00
  4    4    4      Si   14  --   2.44276488E+02  1.56388654E+01  5.89152318E-02  6.02121343E+00
  5    5    5      Si   14  --   2.44582623E+02  1.57664403E+01  9.11734008E-02  6.02242271E+00
  6    6    6      Si   14  --   2.53435881E+02  1.57096716E+01  1.89033602E-01  6.05658841E+00
  7    7    7      Ti   22  --   8.97663397E+01  1.99450815E+01  6.54164305E-03  1.08886491E+01
  8    8    7      Ti   22  --   8.97663397E+01  1.99450815E+01  6.54164305E-03  1.08886491E+01
  9    9    8      Ti   22  --   8.98175069E+01  2.00438036E+01  6.24004757E-03  1.08881376E+01
  10   10   9      Ti   22  --   8.98043164E+01  2.00755403E+01  6.39047719E-03  1.08872059E+01
  11   11   9      Ti   22  --   8.98043164E+01  2.00755403E+01  6.39047719E-03  1.08872059E+01
  12   12   8      Ti   22  --   8.98175069E+01  2.00438036E+01  6.24004757E-03  1.08881376E+01
  13   13   10     Ba   56  --   5.55873651E+02  5.37757839E+01  7.90559033E-02  1.03175217E+01
  14   14   11     Ba   56  --   2.98052395E+02  5.27167024E+01 -8.77339454E-02  9.05203165E+00
  15   15   12     Ba   56  --   2.49772727E+02  5.17608685E+01  1.50877729E-02  8.93311748E+00
  16   16   13     Ba   56  --   2.49957651E+02  5.17290350E+01  6.06218415E-03  8.93023009E+00
  17   17   14     Ba   56  --   2.49768374E+02  5.24227132E+01 -2.30907130E-01  8.93114585E+00
  18   18   15     Ba   56  --   5.57162437E+02  5.41153774E+01 -5.25577371E-02  1.03202914E+01
  19   19   16     Ba   56  --   2.49994756E+02  5.18256371E+01 -1.84370133E-02  8.93179260E+00
  20   20   17     Ba   56  --   2.98261749E+02  5.18476064E+01 -3.03116783E-02  9.05257319E+00
  21    --   --    ??   --  --   3.60292238E-01  1.26621399E-03  7.84855159E-04  1.26779552E-03
  22    --   --    ??   --  --   3.60292238E-01  1.26621399E-03  7.84855162E-04  1.26779553E-03
------------------------------------------------------------------------------------------------
  Sum                            4.73350463E+03  6.34430937E+02  8.15870190E-12  1.76000001E+02
```

critic2 took 7.1 s, reading the grids included, with 16 threads (AMD EPYC).

The basins hold 176.000 of the cell's 176 valence electrons, and fill 701.43 of its 701.43 Å³. An atom's charge is the valence count that the calculation gives it, less the electrons N in its basin. Its radius is that of a sphere of the basin's volume.

| Site | Atoms | Fractional position | Valence | N | Charge (e) | Volume (Å³) | Radius (Å) |
| --- | --- | --- | --- | --- | --- | --- | --- |
| Ba1 | 1 | 0.430 0.430 0.347 | 10 | 10.318 | -0.318 | 82.37 | 2.70 |
| Ba2 | 1 | 0.430 0.430 0.610 | 10 | 9.052 | +0.948 | 44.17 | 2.19 |
| Ba3 | 1 | 0.929 0.929 0.246 | 10 | 8.933 | +1.067 | 37.01 | 2.07 |
| Ba4 | 1 | 0.429 0.429 0.881 | 10 | 8.930 | +1.070 | 37.04 | 2.07 |
| Ba5 | 1 | 0.931 0.931 0.448 | 10 | 8.931 | +1.069 | 37.01 | 2.07 |
| Ba6 | 1 | 0.929 0.929 0.983 | 10 | 10.320 | -0.320 | 82.56 | 2.70 |
| Ba7 | 1 | 0.429 0.429 0.084 | 10 | 8.932 | +1.068 | 37.05 | 2.07 |
| Ba8 | 1 | 0.930 0.930 0.720 | 10 | 9.053 | +0.947 | 44.20 | 2.19 |
| Ti1 | 2 | 0.431 0.931 0.529 | 12 | 10.889 | +1.111 | 13.30 | 1.47 |
| Ti2 | 2 | 0.930 0.430 0.800 | 12 | 10.888 | +1.112 | 13.31 | 1.47 |
| Ti3 | 2 | 0.429 0.929 0.165 | 12 | 10.887 | +1.113 | 13.31 | 1.47 |
| Si1 | 1 | 0.430 0.430 0.763 | 4 | 6.057 | -2.057 | 37.56 | 2.08 |
| Si2 | 1 | 0.929 0.929 0.127 | 4 | 6.021 | -2.021 | 36.24 | 2.05 |
| Si3 | 1 | 0.930 0.930 0.838 | 4 | 6.023 | -2.023 | 36.28 | 2.05 |
| Si4 | 1 | 0.429 0.429 0.202 | 4 | 6.021 | -2.021 | 36.20 | 2.05 |
| Si5 | 1 | 0.431 0.431 0.492 | 4 | 6.022 | -2.022 | 36.24 | 2.05 |
| Si6 | 1 | 0.931 0.931 0.567 | 4 | 6.057 | -2.057 | 37.56 | 2.08 |

For an error bar the charges were found again in r²SCAN with lighter settings: 500 eV, a 6×6×1 mesh, a grid of 54×54×480 points and no rVV10.

```
* Integrated atomic properties
# Integrable properties 1 to 4
# Id   cp   ncp   Name  Z   mult     Volume            Pop             Lap          electrons
  1    1    1      Si   14  --   2.52733577E+02  1.65835679E+01  4.65067319E-01  6.05772971E+00
  2    2    2      Si   14  --   2.44222442E+02  1.66130091E+01  4.14178123E-01  6.02266749E+00
  3    3    3      Si   14  --   2.44406570E+02  1.66020797E+01  1.17228842E+00  6.02462598E+00
  4    4    4      Si   14  --   2.43883310E+02  1.66915682E+01  1.18964824E+00  6.02271072E+00
  5    5    5      Si   14  --   2.44033616E+02  1.62254156E+01  4.67584053E-01  6.02008786E+00
  6    6    6      Si   14  --   2.53032480E+02  1.63244716E+01  4.20450848E-01  6.05523056E+00
  7    7    7      Ti   22  --   9.02088027E+01  2.13871762E+01 -9.18199052E-02  1.08925347E+01
  8    8    7      Ti   22  --   9.02088027E+01  2.13871762E+01 -9.18199052E-02  1.08925347E+01
  9    9    8      Ti   22  --   8.99975806E+01  2.24443507E+01 -1.79131506E-01  1.08873567E+01
  10   10   9      Ti   22  --   9.00375043E+01  2.25063014E+01 -1.80958306E-01  1.08872131E+01
  11   11   9      Ti   22  --   9.00375043E+01  2.25063014E+01 -1.80958306E-01  1.08872131E+01
  12   12   8      Ti   22  --   8.99975806E+01  2.24443507E+01 -1.79131506E-01  1.08873567E+01
  13   13   10     Ba   56  --   5.57494720E+02  5.36224631E+01  4.90287837E-01  1.03262549E+01
  14   14   11     Ba   56  --   2.98166786E+02  5.23947525E+01 -3.44922520E-01  9.05023526E+00
  15   15   12     Ba   56  --   2.49149285E+02  5.86722015E+01 -1.23334233E+00  8.92735774E+00
  16   16   13     Ba   56  --   2.49513285E+02  5.76509641E+01 -1.04882471E+00  8.92491311E+00
  17   17   14     Ba   56  --   2.49039057E+02  5.36510307E+01 -4.51805435E-01  8.92522879E+00
  18   18   15     Ba   56  --   5.58519798E+02  5.50821540E+01  3.58908013E-01  1.03286439E+01
  19   19   16     Ba   56  --   2.49416648E+02  5.35472292E+01 -5.70716466E-01  8.92578755E+00
  20   20   17     Ba   56  --   2.98996845E+02  5.26237932E+01 -3.73540747E-01  9.05287988E+00
  21    --   --    ??   --  --   2.04216412E-01  7.18334993E-04 -2.57206089E-02  7.18241793E-04
  22    --   --    ??   --  --   2.04216399E-01  7.18334945E-04 -2.57206081E-02  7.18241746E-04
------------------------------------------------------------------------------------------------
  Sum                            4.73350463E+03  6.68961794E+02  4.09835013E-12  1.75999999E+02
```

critic2 took 3.9 s, reading the grids included, with 16 threads (AMD EPYC).

The error bar is the size of the change in each element's mean. It covers the settings, but neither the functional nor the choice of how to divide space.

| Element | First run (e) | Lighter settings (e) | ± |
| --- | --- | --- | --- |
| Ba | +0.691 | +0.692 | 0.001 |
| Ti | +1.112 | +1.111 | 0.001 |
| Si | -2.033 | -2.034 | 0.000 |

Hirshfeld's rule divides space otherwise. It shares the density at each point among the atoms in proportion to their free, neutral densities, and usually gives smaller charges. Here it was applied to the smooth valence density of the first run.

```
* Integrated atomic properties
# Integrable properties 1 to 4
# Id   cp   ncp   Name  Z   mult     Volume            Pop             Lap          electrons
  1    1    1      Si   14  --   1.39988176E+02  1.38896949E+01 -4.86699283E-01  4.28578043E+00
  2    2    2      Si   14  --   1.39629362E+02  1.38677473E+01 -4.85539354E-01  4.28046088E+00
  3    3    3      Si   14  --   1.39662875E+02  1.38452302E+01 -4.85692376E-01  4.28015384E+00
  4    4    4      Si   14  --   1.39503042E+02  1.38534900E+01 -4.84480074E-01  4.28070240E+00
  5    5    5      Si   14  --   1.39546286E+02  1.39792610E+01 -4.86960670E-01  4.28009664E+00
  6    6    6      Si   14  --   1.39937592E+02  1.38936397E+01 -4.86919295E-01  4.28558137E+00
  7    7    7      Ti   22  --   1.35640923E+02  2.09966178E+01 -6.51330580E-02  1.19044984E+01
  8    8    7      Ti   22  --   1.35640923E+02  2.09966178E+01 -6.51330580E-02  1.19044984E+01
  9    9    8      Ti   22  --   1.35736050E+02  2.10955033E+01 -6.67226741E-02  1.19042859E+01
  10   10   9      Ti   22  --   1.35744067E+02  2.11267399E+01 -6.61165006E-02  1.19027987E+01
  11   11   9      Ti   22  --   1.35744067E+02  2.11267399E+01 -6.61165006E-02  1.19027987E+01
  12   12   8      Ti   22  --   1.35736050E+02  2.10955033E+01 -6.67226741E-02  1.19042859E+01
  13   13   10     Ba   56  --   4.75785180E+02  5.34056105E+01  8.33941680E-03  9.94721927E+00
  14   14   11     Ba   56  --   3.66116752E+02  5.34826632E+01  5.53145411E-01  9.80873480E+00
  15   15   12     Ba   56  --   3.48592020E+02  5.26800377E+01  5.47062400E-01  9.84315785E+00
  16   16   13     Ba   56  --   3.49565570E+02  5.26506656E+01  5.47161848E-01  9.84276201E+00
  17   17   14     Ba   56  --   3.49029611E+02  5.33435511E+01  5.46711226E-01  9.84280113E+00
  18   18   15     Ba   56  --   4.76446330E+02  5.37426300E+01  7.57667232E-03  9.94756837E+00
  19   19   16     Ba   56  --   3.49260122E+02  5.27459808E+01  5.47122052E-01  9.84295279E+00
  20   20   17     Ba   56  --   3.66199627E+02  5.26130133E+01  5.55116490E-01  9.80886375E+00
------------------------------------------------------------------------------------------------
  Sum                            4.73350463E+03  6.34430937E+02 -1.17288290E-10  1.76000001E+02
```

critic2 took 19.4 s, reading the grids included, with 16 threads (AMD EPYC).

| Element | Valence | Mean N | Hirshfeld charge (e) | Bader charge (e) |
| --- | --- | --- | --- | --- |
| Ba | 10 | 9.861 | +0.139 | +0.691 |
| Ti | 12 | 11.904 | +0.096 | +1.112 |
| Si | 4 | 4.282 | -0.282 | -2.033 |

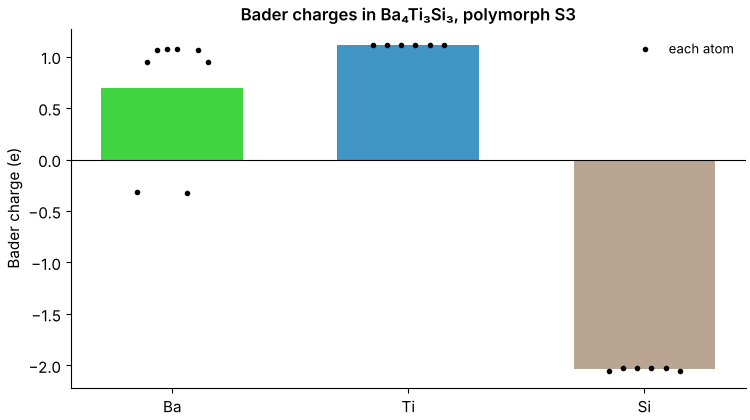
The Bader charge of each atom (dots) and each element's mean (bars).

Neighbours are pairs with no third atom in the sphere that they span, and within 1.2 times either atom's nearest distance, with each distance scaled by the two covalent radii. A contact with under a fifth of the density of the densest one between the same elements is left out, as is one whose line dips twice. Along each pair's straight line the density of all electrons was interpolated, and its least value found. That lies close to the bond critical point of an unbent bond. It is low where closed shells touch, and higher where electrons are shared. Its place divides the distance into two radii.

| Pair | Distance (Å) | In the cell | Least density (e/Å³) | First radius (Å) | Second radius (Å) |
| --- | --- | --- | --- | --- | --- |
| Ti1–Si6 | 2.576 | 4 | 0.327 | 1.21 | 1.37 |
| Ti3–Si4 | 2.576 | 4 | 0.327 | 1.21 | 1.37 |
| Ti1–Si5 | 2.577 | 4 | 0.327 | 1.21 | 1.37 |
| Ti2–Si1 | 2.577 | 4 | 0.327 | 1.21 | 1.37 |
| Ti3–Si2 | 2.577 | 4 | 0.327 | 1.21 | 1.37 |
| Ti2–Si3 | 2.578 | 4 | 0.327 | 1.21 | 1.37 |
| Ti1–Ti1 | 3.020 | 4 | 0.193 | 1.51 | 1.51 |
| Ti2–Ti2 | 3.020 | 4 | 0.193 | 1.51 | 1.51 |
| Ti3–Ti3 | 3.020 | 4 | 0.194 | 1.51 | 1.51 |
| Ba2–Si6 | 3.444 | 4 | 0.120 | 1.69 | 1.76 |
| Ba8–Si1 | 3.444 | 4 | 0.120 | 1.69 | 1.76 |
| Ba3–Si4 | 3.447 | 1 | 0.119 | 1.69 | 1.76 |
| Ba3–Si4 | 3.448 | 3 | 0.119 | 1.69 | 1.76 |
| Ba5–Si5 | 3.448 | 4 | 0.119 | 1.69 | 1.76 |
| Ba4–Si3 | 3.449 | 1 | 0.119 | 1.69 | 1.76 |
| Ba7–Si2 | 3.449 | 1 | 0.119 | 1.69 | 1.76 |
| Ba4–Si3 | 3.450 | 3 | 0.119 | 1.69 | 1.76 |
| Ba7–Si2 | 3.450 | 3 | 0.119 | 1.69 | 1.76 |
| Ba2–Ti1 | 3.761 | 4 | 0.074 | 1.88 | 1.88 |
| Ba8–Ti2 | 3.763 | 4 | 0.074 | 1.88 | 1.88 |
| Ba3–Ti3 | 3.768 | 4 | 0.073 | 1.88 | 1.88 |
| Ba5–Ti1 | 3.769 | 4 | 0.073 | 1.88 | 1.88 |
| Ba7–Ti3 | 3.772 | 4 | 0.073 | 1.89 | 1.89 |
| Ba4–Ti2 | 3.773 | 4 | 0.073 | 1.89 | 1.89 |
| Ba1–Ba1 | 4.271 | 2 | 0.031 | 2.14 | 2.14 |
| Ba2–Ba2 | 4.271 | 2 | 0.027 | 2.14 | 2.14 |
| Ba3–Ba3 | 4.271 | 2 | 0.027 | 2.14 | 2.14 |
| Ba4–Ba4 | 4.271 | 2 | 0.027 | 2.14 | 2.14 |
| Ba5–Ba5 | 4.271 | 2 | 0.027 | 2.14 | 2.14 |
| Ba6–Ba6 | 4.271 | 2 | 0.031 | 2.14 | 2.14 |
| Ba7–Ba7 | 4.271 | 2 | 0.027 | 2.14 | 2.14 |
| Ba8–Ba8 | 4.271 | 2 | 0.027 | 2.14 | 2.14 |

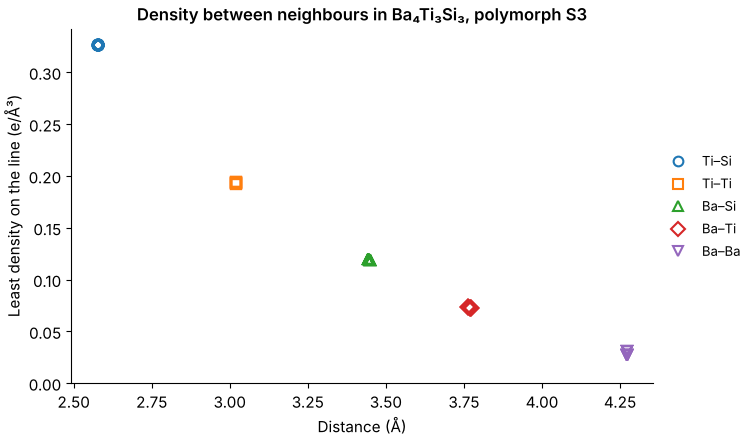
The least electron density on the straight line between each pair of neighbours, against their distance.

This is the density in e/Å³ along the densest contact of each pair of elements, against the share of the way from the first atom to the second.

| Share | Ti–Si, 2.58 Å | Ti–Ti, 3.02 Å | Ba–Si, 3.44 Å | Ba–Ti, 3.76 Å | Ba–Ba, 4.27 Å |
| --- | --- | --- | --- | --- | --- |
| 0.15 | 9.25 | 7.73 | 8.94 | 5.87 | 3.41 |
| 0.20 | 5.46 | 3.53 | 2.63 | 2.01 | 1.39 |
| 0.25 | 2.61 | 1.4 | 1.36 | 1.01 | 0.62 |
| 0.30 | 1.19 | 0.588 | 0.72 | 0.482 | 0.252 |
| 0.35 | 0.597 | 0.315 | 0.365 | 0.224 | 0.104 |
| 0.40 | 0.386 | 0.229 | 0.197 | 0.118 | 0.0514 |
| 0.45 | 0.33 | 0.201 | 0.132 | 0.0811 | 0.0345 |
| 0.50 | 0.334 | 0.194 | 0.121 | 0.0737 | 0.0306 |
| 0.55 | 0.364 | 0.201 | 0.14 | 0.0776 | 0.0345 |
| 0.60 | 0.406 | 0.229 | 0.18 | 0.0877 | 0.0514 |
| 0.65 | 0.454 | 0.315 | 0.24 | 0.109 | 0.104 |
| 0.70 | 0.509 | 0.588 | 0.316 | 0.171 | 0.252 |
| 0.75 | 0.685 | 1.4 | 0.4 | 0.402 | 0.62 |
| 0.80 | 1.69 | 3.53 | 0.541 | 1.32 | 1.39 |
| 0.85 | 7.04 | 7.73 | 1.64 | 4.31 | 3.41 |

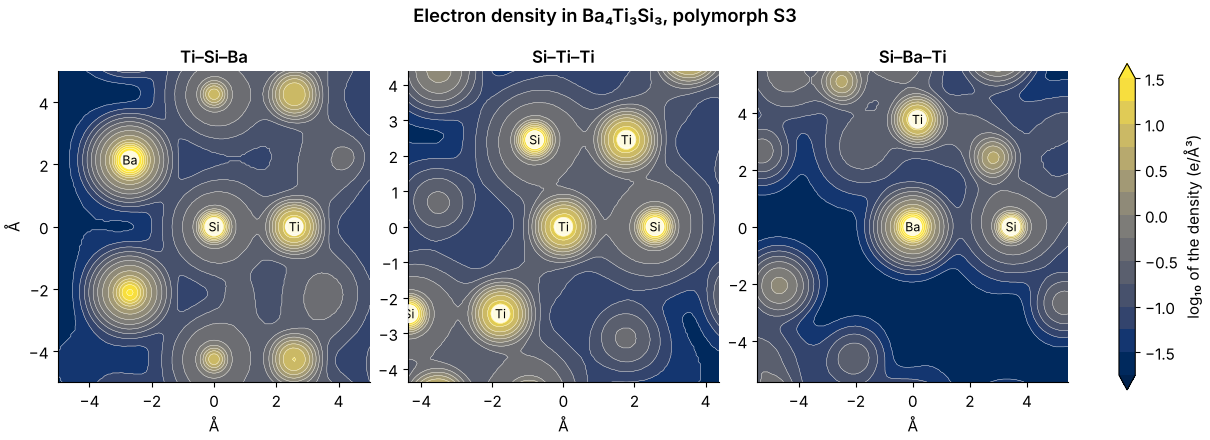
The density of all electrons in planes through Ti–Si–Ba, Si–Ti–Ti and Si–Ba–Ti, with contours a quarter of a decade apart. Atoms within 0.35 Å of a plane are labelled.

The electron localisation function, ELF, is near 1 where electrons pair, 0.5 in a uniform gas, and near 0 between closed shells. It was found from the smooth valence orbitals on a grid of 28×28×240 points, so it is only qualitative near a nucleus, and means nothing inside the cores. These are its values along the same lines.

| Share | Ti–Si | Ti–Ti | Ba–Si | Ba–Ti | Ba–Ba |
| --- | --- | --- | --- | --- | --- |
| 0.25 | 0.70 | 0.59 | 0.89 | 0.88 | 0.82 |
| 0.30 | 0.45 | 0.29 | 0.82 | 0.73 | 0.57 |
| 0.35 | 0.21 | 0.15 | 0.59 | 0.36 | 0.19 |
| 0.40 | 0.15 | 0.17 | 0.24 | 0.11 | 0.05 |
| 0.45 | 0.24 | 0.28 | 0.12 | 0.06 | 0.04 |
| 0.50 | 0.46 | 0.35 | 0.18 | 0.09 | 0.04 |
| 0.55 | 0.65 | 0.28 | 0.45 | 0.12 | 0.04 |
| 0.60 | 0.74 | 0.17 | 0.69 | 0.11 | 0.05 |
| 0.65 | 0.74 | 0.15 | 0.79 | 0.06 | 0.19 |
| 0.70 | 0.69 | 0.29 | 0.81 | 0.06 | 0.57 |
| 0.75 | 0.58 | 0.59 | 0.79 | 0.18 | 0.82 |

| Pair | Mean ELF where the density is least |
| --- | --- |
| Ti–Si | 0.32 |
| Ti–Ti | 0.34 |
| Ba–Si | 0.15 |
| Ba–Ti | 0.09 |
| Ba–Ba | 0.02 |

Only the outer shell of Si counts in this ELF, which raises it beside that element even where a bond is ionic. A high value there doesn't show covalent bonding.

Its maxima above 0.6 that lie over 0.45 Å from every nucleus mark bonding pairs, lone pairs, or the closed outer shell of an anion or a cation. One this close to a heavy atom can lie inside its core. In a void with almost no density the function is unreliable. This is the highest beside each site.

| Nearest site | ELF | Fractional position | Distance (Å) | Next nearest | Its distance (Å) |
| --- | --- | --- | --- | --- | --- |
| Ba3 | 0.91 | 0.929 0.929 0.225 | 0.79 | Si4 | 3.14 |
| Ba7 | 0.91 | 0.429 0.429 0.104 | 0.77 | Si2 | 3.14 |
| Ba8 | 0.91 | 0.929 0.929 0.742 | 0.85 | Ti2 | 3.10 |
| Ba2 | 0.91 | 0.429 0.429 0.588 | 0.85 | Ti1 | 3.09 |
| Ba5 | 0.91 | 0.786 0.857 0.438 | 0.81 | Si5 | 3.15 |
| Ba4 | 0.91 | 0.250 0.464 0.888 | 0.82 | Si3 | 3.08 |
| Ba1 | 0.90 | 0.536 0.357 0.362 | 0.81 | Ba5 | 4.13 |
| Ba6 | 0.90 | 0.036 0.036 0.996 | 0.82 | Ba7 | 4.14 |
| Ti3 | 0.84 | 0.929 0.357 0.175 | 0.50 | Si4 | 2.40 |
| Si5 | 0.84 | 0.607 0.607 0.492 | 1.07 | Ti1 | 2.13 |
| Si3 | 0.84 | 0.107 0.107 0.838 | 1.07 | Ti2 | 2.13 |
| Si2 | 0.84 | 0.107 0.107 0.129 | 1.08 | Ti3 | 2.09 |
| Si4 | 0.84 | 0.607 0.607 0.200 | 1.08 | Ti3 | 2.07 |
| Ti1 | 0.83 | 0.857 0.393 0.538 | 0.48 | Si6 | 2.29 |
| Ti2 | 0.83 | 0.893 0.357 0.792 | 0.48 | Si1 | 2.29 |
| Si6 | 0.83 | 0.107 0.107 0.567 | 1.07 | Ti1 | 2.14 |
| Si1 | 0.83 | 0.607 0.607 0.762 | 1.07 | Ti2 | 2.14 |

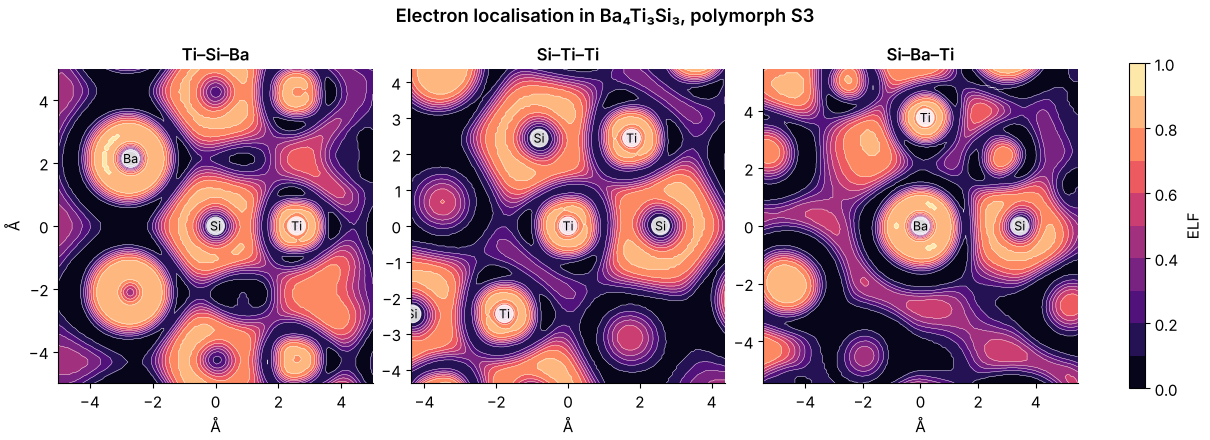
The electron localisation function of the valence electrons in planes through Ti–Si–Ba, Si–Ti–Ti and Si–Ba–Ti. Atoms within 0.35 Å of a plane are labelled, and values inside their cores mean nothing. Any specks or ragged edges where the density is low are numerical noise.

VASP averages an electron's electrostatic energy in the smooth density over a small sphere round each nucleus. Between atoms of one element, a lower energy tends to bind the core electrons more tightly. It isn't a core level, which also feels exchange and correlation, and the true shape of the atom's own shells inside its sphere. So calculated core levels can split by more or less. These are VASP's values in eV, with the atoms in order of atomic number.

```
 average (electrostatic) potential at core
       1 -86.5064       2 -86.5078       3 -86.5148       4 -86.5076       5 -86.5157
       6 -86.5076       7-104.6252       8-104.6252       9-104.6280      10-104.6240
      11-104.6240      12-104.6280      13 -90.1352      14 -89.1306      15 -89.0441
      16 -89.0549      17 -89.0519      18 -90.1369      19 -89.0496      20 -89.1304
```

| Site | Energy at the core (eV) | Below the element's mean (eV) | Madelung potential of the Bader charges (V) |
| --- | --- | --- | --- |
| Ba1 | -90.135 | +0.79 | +2.60 |
| Ba2 | -89.131 | -0.21 | -5.44 |
| Ba3 | -89.044 | -0.30 | -7.70 |
| Ba4 | -89.055 | -0.29 | -7.68 |
| Ba5 | -89.052 | -0.29 | -7.66 |
| Ba6 | -90.137 | +0.80 | +2.59 |
| Ba7 | -89.050 | -0.29 | -7.71 |
| Ba8 | -89.130 | -0.21 | -5.44 |
| Ti1 | -104.625 | 0.00 | -13.53 |
| Ti2 | -104.628 | 0.00 | -13.54 |
| Ti3 | -104.624 | 0.00 | -13.65 |
| Si1 | -86.506 | 0.00 | +15.51 |
| Si2 | -86.508 | 0.00 | +14.81 |
| Si3 | -86.515 | 0.00 | +14.89 |
| Si4 | -86.508 | 0.00 | +14.83 |
| Si5 | -86.516 | +0.01 | +14.90 |
| Si6 | -86.508 | 0.00 | +15.52 |

The Madelung potentials are Ewald sums over point charges at the other nuclei. A higher one binds electrons more tightly, but it leaves out the atom's own charge and the shapes of its neighbours, so it need not follow small shifts. Their energy, E = ½ Σ qV, is -7.98 eV per atom with the Bader charges.

## Thermal expansion and heat capacity of polymorph S3

The phonons here are calculated in the learned interatomic potential that was used for the structure search.

A harmonic crystal doesn't expand. A real one does because its frequencies change with strain, so that straining it can lower the phonons' free energy at the cost of some elastic energy. Two routes are taken. The first expands to first order about the static structure, which gives every direction. The second finds the least of the free energy over several volumes, which also gives the bulk modulus against temperature, but it keeps the static shape of the cell at each volume. Neither includes the change of frequency that the phonons' own amplitudes bring.

### Polymorph S3

The structure (P4mm, 20 atoms) was taken from DFT and relaxed again in the learned potential, since phonons need a structure at rest in the forces that are used. Its volume went from 35.072 to 33.224 Å³ per atom, a change of −5.3%, and the furthest that an atom moved within the cell was 0.205 Å. The conventional cell is then a = 4.281, b = 4.281 and c = 36.262 Å, with α = 90.0°, β = 90.0° and γ = 90.0°.

The force constants come from moving each of the 20 atoms of the primitive cell by ±0.02 Å along three axes, in a supercell of 1320 atoms whose shortest repeat is 36.3 Å. On a mesh of 20×20×2 wave vectors, which avoids Γ, the frequencies reach 10.01 THz and average 4.82 THz. As interpolated, the lowest is imaginary, at 0.50i THz, and the 0.40% of the modes that are imaginary or under 0.1 THz are left out of every sum.

The softest interpolated modes were calculated again in supercells that hold their wave vectors, which are given in the conventional cell's reciprocal axes.

| q | Atoms in the supercell | Lowest mode as interpolated (THz) | Calculated directly (THz) |
| --- | --- | --- | --- |
| (1/2, 0, 0) | 40 | 0.53i | 0.52i |
| (0, 1/2, 0) | 40 | 0.53i | 0.52i |

The mesh's modes are spread as follows, per atom of the crystal. Each mode is divided among the elements by their shares of its kinetic energy.

| Frequency (THz) | All | Si | Ti | Ba |
| --- | --- | --- | --- | --- |
| 0.00 to 0.33 | 0.0085 | 0.0003 | 0.0005 | 0.0078 |
| 0.33 to 0.67 | 0.0380 | 0.0020 | 0.0032 | 0.0328 |
| 0.67 to 1.00 | 0.0605 | 0.0032 | 0.0048 | 0.0524 |
| 1.00 to 1.33 | 0.1405 | 0.0052 | 0.0069 | 0.1284 |
| 1.33 to 1.67 | 0.0965 | 0.0053 | 0.0080 | 0.0832 |
| 1.67 to 2.00 | 0.2994 | 0.0135 | 0.0161 | 0.2698 |
| 2.00 to 2.34 | 0.3202 | 0.0099 | 0.0102 | 0.3001 |
| 2.34 to 2.67 | 0.2244 | 0.0025 | 0.0024 | 0.2195 |
| 2.67 to 3.00 | 0.0035 | 0.0015 | 0.0012 | 0.0008 |
| 3.00 to 3.34 | 0.0685 | 0.0237 | 0.0279 | 0.0169 |
| 3.34 to 3.67 | 0.2100 | 0.0697 | 0.0937 | 0.0466 |
| 3.67 to 4.00 | 0.1155 | 0.0342 | 0.0567 | 0.0246 |
| 4.00 to 4.34 | 0.0445 | 0.0141 | 0.0298 | 0.0006 |
| 4.34 to 4.67 | 0.0855 | 0.0288 | 0.0563 | 0.0004 |
| 4.67 to 5.00 | 0.0354 | 0.0136 | 0.0216 | 0.0002 |
| 5.00 to 5.34 | 0.0919 | 0.0213 | 0.0700 | 0.0005 |
| 5.34 to 5.67 | 0.2412 | 0.0366 | 0.2038 | 0.0009 |
| 5.67 to 6.01 | 0.0040 | 0.0000 | 0.0039 | 0.0000 |
| 7.34 to 7.67 | 0.0495 | 0.0469 | 0.0024 | 0.0003 |
| 7.67 to 8.01 | 0.0345 | 0.0286 | 0.0059 | 0.0001 |
| 8.01 to 8.34 | 0.0285 | 0.0224 | 0.0060 | 0.0001 |
| 8.34 to 8.67 | 0.0530 | 0.0402 | 0.0127 | 0.0002 |
| 8.67 to 9.01 | 0.0660 | 0.0465 | 0.0192 | 0.0002 |
| 9.01 to 9.34 | 0.1285 | 0.0747 | 0.0536 | 0.0002 |
| 9.34 to 9.68 | 0.2750 | 0.1878 | 0.0863 | 0.0009 |
| 9.68 to 10.01 | 0.2650 | 0.1675 | 0.0970 | 0.0005 |

#### Heat capacity and entropy

With x = hν/kT, a mode adds k·x²eˣ/(eˣ − 1)² to the heat capacity, k[x/(eˣ − 1) − ln(1 − e⁻ˣ)] to the entropy, and hν/2 + kT ln(1 − e⁻ˣ) to the free energy. These are averaged over the mesh, and given per atom. The mean square frequency is 33.24 THz², which corresponds to a Debye temperature of (h/k)·√(5⟨ν²⟩/3) = 357 K.

| T (K) | Free energy (meV) | Energy (meV) | Entropy (k) | Cv (k) | Cv (J/(g K)) |
| --- | --- | --- | --- | --- | --- |
| 0 | 29.91 | 29.91 | 0.0000 | 0.0000 | 0.0000 |
| 30 | 29.61 | 30.54 | 0.3588 | 0.6700 | 0.0717 |
| 40 | 29.20 | 31.24 | 0.5912 | 0.9504 | 0.1017 |
| 50 | 28.59 | 32.16 | 0.8290 | 1.1827 | 0.1265 |
| 75 | 26.18 | 35.22 | 1.3977 | 1.6270 | 0.1741 |
| 100 | 22.61 | 39.09 | 1.9127 | 1.9527 | 0.2089 |
| 125 | 17.98 | 43.57 | 2.3757 | 2.1936 | 0.2347 |
| 150 | 12.40 | 48.49 | 2.7920 | 2.3694 | 0.2535 |
| 200 | −1.22 | 59.23 | 3.5074 | 2.5925 | 0.2774 |
| 250 | −17.64 | 70.70 | 4.1007 | 2.7179 | 0.2908 |
| 300 | −36.42 | 82.58 | 4.6034 | 2.7934 | 0.2988 |
| 350 | −57.22 | 94.73 | 5.0379 | 2.8417 | 0.3040 |
| 400 | −79.76 | 107.05 | 5.4196 | 2.8743 | 0.3075 |
| 450 | −103.86 | 119.48 | 5.7595 | 2.8972 | 0.3100 |
| 500 | −129.35 | 132.01 | 6.0657 | 2.9139 | 0.3117 |
| 600 | −183.98 | 157.22 | 6.5991 | 2.9360 | 0.3141 |
| 700 | −242.85 | 182.58 | 7.0528 | 2.9496 | 0.3156 |
| 800 | −305.36 | 208.04 | 7.4473 | 2.9585 | 0.3165 |
| 900 | −371.07 | 233.56 | 7.7961 | 2.9646 | 0.3172 |
| 1000 | −439.62 | 259.13 | 8.1087 | 2.9690 | 0.3176 |

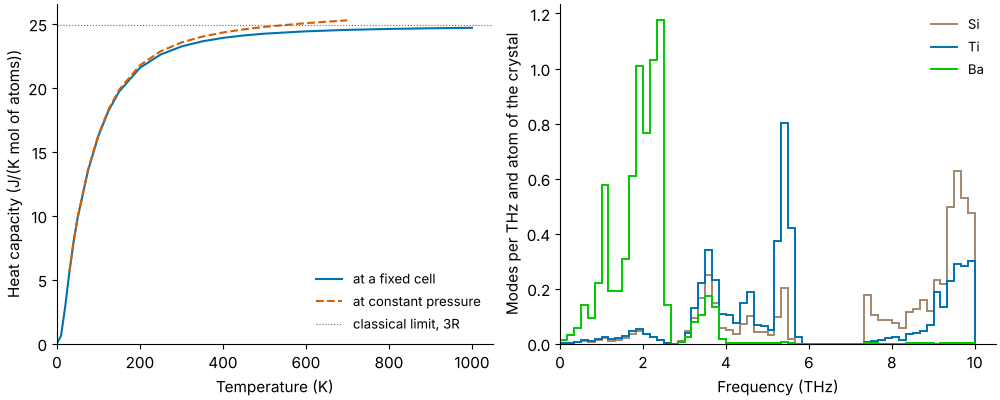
The lattice's heat capacity in S3 (left), and the density of the phonons from which it comes, divided among the elements by their shares of each mode's kinetic energy (right). The curve at constant pressure ends before the strain from warming passes 1.7% in the mean or 3% in one direction.

#### Stiffness

The cell was strained by ±0.6% in each of the six Voigt directions, with shears as engineering strains, and its atoms were relaxed each time. x, y and z are the Cartesian axes in which the conventional cell's unit vectors are a = (0.707, −0.707, 0.000), b = (0.707, 0.707, 0.000), c = (0.000, 0.000, 1.000). Stresses are in GPa, and positive in tension.

| Strain | xx | yy | zz | yz | xz | xy | Energy (meV/atom) | Largest shift (Å) |
| --- | --- | --- | --- | --- | --- | --- | --- | --- |
| +xx | 0.317 | 0.070 | 0.055 | 0.000 | 0.000 | 0.000 | 0.198 | 0.011 |
| −xx | −0.325 | −0.072 | −0.059 | 0.000 | 0.000 | 0.000 | 0.201 | 0.011 |
| +yy | 0.070 | 0.317 | 0.055 | 0.000 | 0.000 | 0.000 | 0.198 | 0.011 |
| −yy | −0.072 | −0.325 | −0.059 | 0.000 | 0.000 | 0.000 | 0.201 | 0.011 |
| +zz | 0.055 | 0.055 | 0.094 | 0.000 | 0.000 | 0.000 | 0.059 | 0.018 |
| −zz | −0.058 | −0.058 | −0.096 | 0.000 | 0.000 | 0.000 | 0.060 | 0.016 |
| +yz | 0.000 | −0.001 | −0.001 | 0.059 | 0.000 | 0.000 | 0.037 | 0.015 |
| −yz | 0.000 | −0.001 | −0.001 | −0.059 | 0.000 | 0.000 | 0.037 | 0.015 |
| +xz | −0.001 | 0.000 | −0.001 | 0.000 | 0.059 | 0.000 | 0.037 | 0.015 |
| −xz | −0.001 | 0.000 | −0.002 | 0.000 | −0.059 | 0.000 | 0.037 | 0.015 |
| +xy | 0.001 | 0.001 | 0.000 | 0.000 | 0.000 | 0.148 | 0.092 | 0.007 |
| −xy | 0.001 | 0.001 | 0.000 | 0.000 | 0.000 | −0.148 | 0.092 | 0.007 |

Each column of the stiffness is the difference between two such stresses over 0.012. So C₁₁ = (0.317 − (−0.325))/0.012 = 53.5 GPa. Making the matrix symmetric and giving it the relaxed structure's symmetry changes no entry by more than 0.1 GPa.

| C (GPa) | xx | yy | zz | yz | xz | xy |
| --- | --- | --- | --- | --- | --- | --- |
| xx | 53.5 | 11.8 | 9.5 | 0.0 | 0.0 | 0.0 |
| yy | 11.8 | 53.5 | 9.5 | 0.0 | 0.0 | 0.0 |
| zz | 9.5 | 9.5 | 15.9 | 0.0 | 0.0 | 0.0 |
| yz | 0.0 | 0.0 | 0.0 | 9.8 | 0.0 | 0.0 |
| xz | 0.0 | 0.0 | 0.0 | 0.0 | 9.8 | 0.0 |
| xy | 0.0 | 0.0 | 0.0 | 0.0 | 0.0 | 24.7 |

Its least eigenvalue is 9.8 GPa, so it resists every strain. Its inverse is the compliance S, and one over the sum of S's upper left nine entries is the static bulk modulus under even pressure, 14.5 GPa.

#### Grüneisen parameters

The force constants were calculated again in each of the twelve strained cells. A mode with eigenvector e and angular frequency ω then has γᵢ = −⟨e|∂D/∂εᵢ|e⟩/(2ω²) = −∂ln ω/∂εᵢ, where D is the dynamical matrix, and its volume parameter is the mean of γ along x, y and z. The optical modes at Γ are these. Each tensor is given the relaxed structure's symmetry, since a supercell can have less. Modes within 0.005 THz share their mean.

| Mode | THz | Mostly | γ xx | γ yy | γ zz | γ volume |
| --- | --- | --- | --- | --- | --- | --- |
| 4 | 0.39 | Ba 65% | 1.91 | 1.91 | 5.18 | 3.00 |
| 5 | 0.39 | Ba 64% | 1.91 | 1.91 | 5.18 | 3.00 |
| 6 | 0.41 | Ba 69% | 2.32 | 2.32 | 4.24 | 2.96 |
| 7 | 0.41 | Ba 69% | 2.32 | 2.32 | 4.24 | 2.96 |
| 8 | 0.48 | Ba 62% | 3.33 | 3.33 | 3.55 | 3.41 |
| 9 | 0.57 | Ba 68% | 1.36 | 1.36 | −0.73 | 0.67 |
| 10 | 0.80 | Ba 93% | 1.38 | 1.38 | 5.01 | 2.59 |
| 11 | 0.81 | Ba 93% | 1.38 | 1.38 | 5.01 | 2.59 |
| 12 | 0.86 | Ba 91% | 1.13 | 1.13 | 5.26 | 2.51 |
| 13 | 0.87 | Ba 91% | 1.13 | 1.13 | 5.26 | 2.51 |
| 14 | 1.22 | Ba 92% | 2.66 | 2.66 | 3.74 | 3.02 |
| 15 | 1.36 | Ba 87% | 2.75 | 2.75 | 4.59 | 3.36 |
| 16 | 1.82 | Ba 98% | 0.68 | 0.68 | 0.93 | 0.77 |
| 17 | 1.82 | Ba 98% | 0.68 | 0.68 | 0.93 | 0.77 |
| 18 | 1.87 | Ba 99% | 0.71 | 0.71 | 1.06 | 0.83 |
| 19 | 1.87 | Ba 99% | 0.71 | 0.71 | 1.06 | 0.83 |
| 20 | 1.89 | Ba 99% | 0.75 | 0.75 | 1.37 | 0.95 |
| 21 | 1.89 | Ba 99% | 0.75 | 0.75 | 1.37 | 0.95 |
| 22 | 2.35 | Ba 98% | 1.14 | 1.14 | 1.30 | 1.19 |
| 23 | 2.40 | Ba 99% | 1.58 | 1.58 | 1.32 | 1.49 |
| 24 | 2.51 | Ba 99% | 1.75 | 1.75 | 2.28 | 1.92 |
| 25 | 3.18 | Ti 46% | 0.98 | 0.98 | 0.82 | 0.92 |
| 26 | 3.18 | Ti 46% | 0.98 | 0.98 | 0.82 | 0.92 |
| 27 | 3.19 | Ti 45% | 0.94 | 0.94 | 0.83 | 0.90 |
| 28 | 3.20 | Ti 45% | 0.94 | 0.94 | 0.83 | 0.90 |
| 29 | 3.23 | Ti 45% | 0.96 | 0.96 | 1.04 | 0.99 |
| 30 | 3.24 | Ti 45% | 0.96 | 0.96 | 1.04 | 0.99 |
| 31 | 3.76 | Ba 41% | 1.06 | 1.06 | 0.53 | 0.88 |
| 32 | 3.79 | Ba 40% | 0.93 | 0.93 | 0.47 | 0.78 |
| 33 | 3.80 | Ba 41% | 0.88 | 0.88 | 0.56 | 0.77 |
| 34 | 5.32 | Ti 100% | −0.67 | −0.67 | −0.10 | −0.48 |
| 35 | 5.35 | Ti 100% | −0.77 | −0.77 | 0.00 | −0.52 |
| 36 | 5.36 | Ti 100% | −0.76 | −0.76 | 0.03 | −0.50 |
| 37 | 5.45 | Ti 58% | 1.90 | 1.90 | 0.10 | 1.30 |
| 38 | 5.45 | Ti 58% | 1.90 | 1.90 | 0.10 | 1.30 |
| 39 | 5.45 | Ti 58% | 1.90 | 1.90 | 0.10 | 1.30 |
| 40 | 5.45 | Ti 58% | 1.90 | 1.90 | 0.10 | 1.30 |
| 41 | 5.46 | Ti 58% | 1.89 | 1.89 | 0.14 | 1.31 |
| 42 | 5.47 | Ti 58% | 1.89 | 1.89 | 0.14 | 1.31 |
| 43 | 7.48 | Si 99% | 1.05 | 1.05 | −0.20 | 0.63 |
| 44 | 7.51 | Si 99% | 1.08 | 1.08 | −0.17 | 0.66 |
| 45 | 7.57 | Si 99% | 1.09 | 1.09 | −0.17 | 0.67 |
| 46 | 9.09 | Si 60% | 0.94 | 0.94 | −0.10 | 0.59 |
| 47 | 9.09 | Si 59% | 0.94 | 0.94 | −0.10 | 0.59 |
| 48 | 9.16 | Si 60% | 0.94 | 0.94 | −0.05 | 0.61 |
| 49 | 9.64 | Si 69% | 0.10 | 0.10 | 0.00 | 0.07 |
| 50 | 9.64 | Si 69% | 0.10 | 0.10 | 0.00 | 0.07 |
| 51 | 9.65 | Si 68% | 0.10 | 0.10 | 0.04 | 0.08 |
| 52 | 9.66 | Si 68% | 0.10 | 0.10 | 0.04 | 0.08 |
| 53 | 9.66 | Si 68% | 0.10 | 0.10 | 0.04 | 0.08 |
| 54 | 9.66 | Si 68% | 0.10 | 0.10 | 0.04 | 0.08 |
| 55 | 9.98 | Si 58% | 0.26 | 0.26 | 0.08 | 0.20 |
| 56 | 9.98 | Si 58% | 0.26 | 0.26 | 0.08 | 0.20 |
| 57 | 10.00 | Si 58% | 0.28 | 0.28 | 0.11 | 0.22 |
| 58 | 10.00 | Si 58% | 0.28 | 0.28 | 0.11 | 0.22 |
| 59 | 10.00 | Si 58% | 0.28 | 0.28 | 0.11 | 0.22 |
| 60 | 10.00 | Si 58% | 0.28 | 0.28 | 0.11 | 0.22 |

Over the whole mesh, with the branches numbered by frequency at each wave vector:

| Branch | Range (THz) | Mean γ | Its standard deviation | Heat capacity at 300 K (k) | Mostly |
| --- | --- | --- | --- | --- | --- |
| 1 | 0.50i to 1.12 | 4.22 | 8.17 | 0.879 | Ba 95% |
| 2 | 0.50i to 1.14 | 4.04 | 6.87 | 0.879 | Ba 96% |
| 3 | 0.32 to 1.97 | 1.56 | 0.94 | 0.997 | Ba 90% |
| 4 | 0.34 to 2.01 | 1.59 | 0.99 | 0.997 | Ba 92% |
| 5 | 0.37 to 2.13 | 0.79 | 0.52 | 0.995 | Ba 85% |
| 6 | 0.49 to 2.13 | 1.01 | 0.55 | 0.994 | Ba 88% |
| 7 | 0.51 to 2.14 | 1.08 | 0.53 | 0.994 | Ba 87% |
| 8 | 0.53 to 2.14 | 0.94 | 0.38 | 0.994 | Ba 90% |
| 9 | 0.62 to 2.15 | 0.99 | 0.28 | 0.994 | Ba 89% |
| 10 | 0.81 to 2.24 | 1.01 | 0.51 | 0.993 | Ba 88% |
| 11 | 0.82 to 2.29 | 1.11 | 0.50 | 0.993 | Ba 90% |
| 12 | 0.88 to 2.34 | 1.14 | 0.46 | 0.993 | Ba 90% |
| 13 | 0.89 to 2.48 | 0.90 | 0.37 | 0.992 | Ba 88% |
| 14 | 1.21 to 2.48 | 1.15 | 0.54 | 0.992 | Ba 90% |
| 15 | 1.31 to 2.51 | 1.29 | 0.59 | 0.991 | Ba 88% |
| 16 | 1.81 to 2.51 | 0.95 | 0.19 | 0.991 | Ba 93% |
| 17 | 1.83 to 2.52 | 0.99 | 0.17 | 0.990 | Ba 93% |
| 18 | 1.87 to 2.52 | 1.11 | 0.26 | 0.990 | Ba 93% |
| 19 | 1.88 to 2.52 | 0.92 | 0.12 | 0.989 | Ba 97% |
| 20 | 1.90 to 2.53 | 1.13 | 0.23 | 0.989 | Ba 98% |
| 21 | 1.90 to 2.54 | 1.16 | 0.19 | 0.988 | Ba 98% |
| 22 | 2.19 to 2.54 | 1.06 | 0.12 | 0.988 | Ba 98% |
| 23 | 2.20 to 2.55 | 1.17 | 0.18 | 0.988 | Ba 98% |
| 24 | 2.25 to 2.55 | 1.22 | 0.20 | 0.987 | Ba 98% |
| 25 | 2.87 to 3.60 | 1.06 | 0.40 | 0.976 | Ti 45% |
| 26 | 2.89 to 3.60 | 1.04 | 0.40 | 0.976 | Ti 44% |
| 27 | 3.02 to 3.61 | 1.06 | 0.38 | 0.976 | Ti 44% |
| 28 | 3.04 to 3.74 | 0.72 | 0.26 | 0.974 | Ti 43% |
| 29 | 3.09 to 3.74 | 0.73 | 0.28 | 0.974 | Ti 43% |
| 30 | 3.10 to 3.75 | 0.76 | 0.28 | 0.974 | Ti 43% |
| 31 | 3.67 to 4.64 | 0.46 | 0.40 | 0.967 | Ti 56% |
| 32 | 3.69 to 4.66 | 0.40 | 0.39 | 0.967 | Ti 57% |
| 33 | 3.69 to 4.68 | 0.48 | 0.44 | 0.967 | Ti 56% |
| 34 | 4.31 to 5.39 | 0.61 | 0.51 | 0.953 | Ti 64% |
| 35 | 4.32 to 5.39 | 0.61 | 0.52 | 0.953 | Ti 64% |
| 36 | 4.32 to 5.40 | 0.62 | 0.52 | 0.953 | Ti 64% |
| 37 | 5.21 to 5.46 | 0.15 | 0.53 | 0.941 | Ti 78% |
| 38 | 5.22 to 5.46 | 0.16 | 0.54 | 0.941 | Ti 78% |
| 39 | 5.23 to 5.47 | 0.17 | 0.53 | 0.941 | Ti 78% |
| 40 | 5.25 to 5.64 | −0.29 | 0.40 | 0.938 | Ti 91% |
| 41 | 5.30 to 5.68 | −0.27 | 0.38 | 0.938 | Ti 91% |
| 42 | 5.30 to 5.68 | −0.27 | 0.39 | 0.938 | Ti 91% |
| 43 | 7.41 to 8.70 | 0.53 | 0.09 | 0.876 | Si 85% |
| 44 | 7.43 to 8.70 | 0.54 | 0.10 | 0.875 | Si 85% |
| 45 | 7.47 to 8.70 | 0.54 | 0.10 | 0.875 | Si 86% |
| 46 | 8.57 to 9.09 | 0.45 | 0.12 | 0.847 | Si 63% |
| 47 | 8.58 to 9.10 | 0.42 | 0.11 | 0.846 | Si 63% |
| 48 | 8.60 to 9.16 | 0.43 | 0.12 | 0.846 | Si 63% |
| 49 | 9.13 to 9.64 | 0.18 | 0.15 | 0.831 | Si 68% |
| 50 | 9.16 to 9.65 | 0.19 | 0.15 | 0.831 | Si 67% |
| 51 | 9.16 to 9.65 | 0.19 | 0.15 | 0.831 | Si 67% |
| 52 | 9.31 to 9.70 | 0.17 | 0.12 | 0.828 | Si 67% |
| 53 | 9.35 to 9.71 | 0.17 | 0.12 | 0.827 | Si 67% |
| 54 | 9.35 to 9.72 | 0.17 | 0.12 | 0.827 | Si 67% |
| 55 | 9.53 to 9.98 | 0.13 | 0.04 | 0.820 | Si 66% |
| 56 | 9.55 to 9.98 | 0.12 | 0.04 | 0.820 | Si 65% |
| 57 | 9.55 to 9.99 | 0.13 | 0.04 | 0.820 | Si 65% |
| 58 | 9.57 to 9.99 | 0.18 | 0.04 | 0.816 | Si 62% |
| 59 | 9.58 to 10.01 | 0.19 | 0.03 | 0.815 | Si 61% |
| 60 | 9.58 to 10.01 | 0.20 | 0.04 | 0.815 | Si 61% |

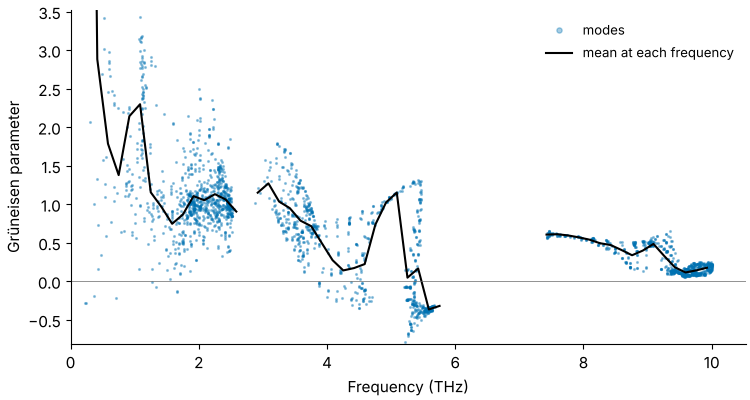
The volume Grüneisen parameters of 2,500 modes of S3 picked at random from the mesh, of which 21 lie outside the plot. A positive one softens as the crystal swells. Modes with a negative one hold 9.8% of the heat capacity at 300 K.

#### Expansion to first order

Warming at a fixed cell builds up a thermal pressure, positive in compression, whose slope with temperature is Σ c·γᵢ/V over the modes, where c is a mode's heat capacity. Letting the cell yield turns that into α = S·Σ c·γ/V. At 300 K, Cv = 2.7934 k per atom and V = 33.224 Å³ per atom, so Cv/V = 1.1608 MPa/K.

| Direction | γ, weighted by heat capacity | Thermal pressure's slope (MPa/K) | α (10⁻⁶/K) |
| --- | --- | --- | --- |
| xx | 0.836 | 0.970 | 8.79 |
| yy | 0.836 | 0.970 | 8.79 |
| zz | 0.716 | 0.831 | 41.85 |
| yz | 0.000 | 0.000 | 0.00 |
| xz | 0.000 | 0.000 | 0.00 |
| xy | 0.000 | 0.000 | 0.00 |

The first three add up to a volume coefficient of 59.4×10⁻⁶/K, and the shears are engineering strains. The tensor's principal values are 8.8, 8.8, 41.8×10⁻⁶/K. Zero-point motion alone swells the static cell by 0.27% in volume. The heat capacity at constant pressure adds T·V·α·C·α, which is 0.0374 k per atom at 300 K.

| T (K) | γ = αBV/Cv | α along a (10⁻⁶/K) | along b | along c | α volume | Volume over the static one (%) | Cp (J/(K mol of atoms)) |
| --- | --- | --- | --- | --- | --- | --- | --- |
| 30 | 1.870 | 0.39 | 0.39 | 35.15 | 35.93 | 0.337 | 5.583 |
| 40 | 1.540 | 1.92 | 1.92 | 38.14 | 41.98 | 0.376 | 7.923 |
| 50 | 1.358 | 3.09 | 3.09 | 39.89 | 46.08 | 0.420 | 9.865 |
| 75 | 1.109 | 5.01 | 5.01 | 41.73 | 51.76 | 0.544 | 13.586 |
| 100 | 0.975 | 6.20 | 6.20 | 42.18 | 54.58 | 0.677 | 16.322 |
| 125 | 0.894 | 6.99 | 6.99 | 42.23 | 56.21 | 0.816 | 18.353 |
| 150 | 0.843 | 7.54 | 7.54 | 42.17 | 57.26 | 0.958 | 19.843 |
| 200 | 0.786 | 8.21 | 8.21 | 42.03 | 58.45 | 1.247 | 21.755 |
| 250 | 0.758 | 8.57 | 8.57 | 41.92 | 59.07 | 1.541 | 22.854 |
| 300 | 0.742 | 8.79 | 8.79 | 41.85 | 59.43 | 1.837 | 23.537 |
| 350 | 0.732 | 8.93 | 8.93 | 41.80 | 59.66 | 2.135 | 23.993 |
| 400 | 0.726 | 9.02 | 9.02 | 41.77 | 59.81 | 2.434 | 24.319 |
| 450 | 0.721 | 9.08 | 9.08 | 41.74 | 59.91 | 2.733 | 24.564 |
| 500 | 0.718 | 9.13 | 9.13 | 41.73 | 59.99 | 3.033 | 24.757 |
| 600 | 0.714 | 9.19 | 9.19 | 41.70 | 60.09 | 3.633 | 25.050 |
| 700 | 0.711 | 9.23 | 9.23 | 41.69 | 60.15 | 4.235 | 25.271 |

Under 30 K the mesh is too coarse for the few modes that count. By 800 K the strain from warming has passed 1.7% in the mean or 3% in one direction, and a theory of first order gives no value.

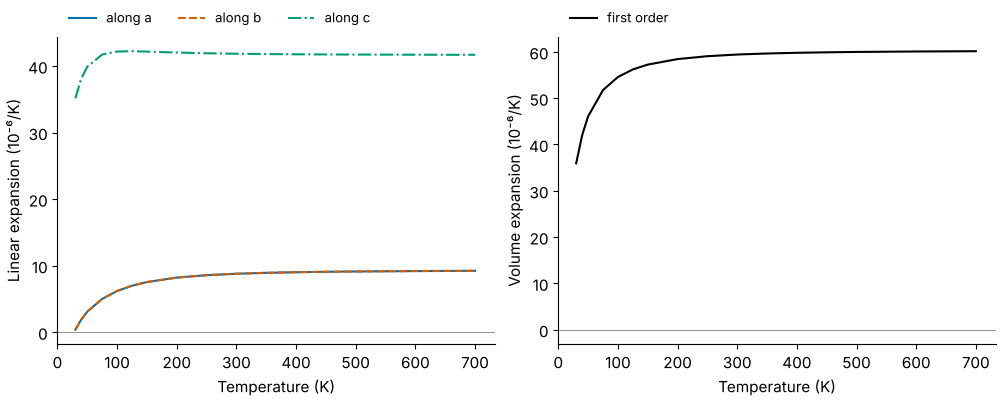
The coefficients of thermal expansion of S3, along the conventional cell's axes to first order (left) and of its volume (right). The first-order curves end before the strain from warming passes 1.7% in the mean or 3% in one direction.

#### The quasi-harmonic approximation over volume

At each of these volumes the cell's shape and the atoms were relaxed in the static potential, and the phonons were calculated again. Energies are in meV per atom, the static one being measured from the static minimum.

| Change (%) | Volume (Å³/atom) | Static energy | Static pressure (GPa) | Lowest mode (THz) | Mean (THz) | Phonons' free energy at 0 K | 300 K | 600 K | 900 K | In the fit |
| --- | --- | --- | --- | --- | --- | --- | --- | --- | --- | --- |
| −3.5 | 32.061 | 1.94 | 0.542 | 0.34i | 4.859 | 30.15 | −35.68 | −182.74 | −369.41 | no |
| −2.0 | 32.559 | 0.62 | 0.304 | 0.41i | 4.845 | 30.06 | −35.95 | −183.19 | −370.02 | no |
| −1.0 | 32.891 | 0.15 | 0.149 | 0.45i | 4.833 | 29.99 | −36.16 | −183.53 | −370.47 | no |
| 0.0 | 33.224 | 0.00 | 0.000 | 0.50i | 4.820 | 29.91 | −36.43 | −183.98 | −371.08 | no |
| 1.0 | 33.556 | 0.15 | −0.141 | 0.55i | 4.806 | 29.83 | −36.55 | −184.07 | −371.07 | no |
| 2.0 | 33.888 | 0.60 | −0.302 | 0.35i | 4.817 | 29.88 | −36.41 | −184.15 | −371.51 | no |
| 3.5 | 34.386 | 1.97 | −0.582 | 0.41i | 4.793 | 29.74 | −36.80 | −184.83 | −372.46 | no |
| 5.0 | 34.885 | 4.20 | −0.843 | 0.51i | 4.761 | 29.54 | −37.56 | −186.16 | −374.32 | no |
| 7.0 | 35.549 | 8.29 | −1.117 | 0.63i | 4.714 | 29.26 | −39.15 | −189.10 | −378.52 | no |
| 9.5 | 36.380 | 14.82 | −1.422 | 0.62i | 4.690 | 29.11 | −39.25 | −189.29 | −378.82 | no |

Modes that are imaginary or under 0.1 THz are left out of the sums, and take their entropy with them. So the fit uses the longest run of volumes round the static one in which a real lowest mode keeps a third of its frequency, the share that is left out changes by under 0.05%, the cell relaxed, and the results lie on smooth curves.

Fewer than five volumes remain, or the least free energy lies outside them even at 0 K, so this route gives no value.

#### Error bars

The first-order calculation was repeated with a supercell of 780 atoms, a mesh of 14×14×2 and strains of ±1.0%. Its lowest mode is 0.47i THz. At 300 K the two runs give the following.

| Run | α along a (10⁻⁶/K) | along b | along c | α volume | γ = αBV/Cv | Static B (GPa) | Cp (J/(K mol of atoms)) | Entropy (J/(K mol of atoms)) |
| --- | --- | --- | --- | --- | --- | --- | --- | --- |
| Main | 8.79 | 8.79 | 41.85 | 59.43 | 0.74 | 14.49 | 23.54 | 38.27 |
| Repeated | 16.81 | 16.81 | 18.09 | 51.71 | 0.65 | 14.50 | 23.55 | 38.24 |

| Value | Source | Arithmetic | Change |
| --- | --- | --- | --- |
| Volume expansion, first order (10⁻⁶/K) | supercell, mesh and strain | 51.71 − 59.43 | −7.72 |
| Grüneisen parameter, αBV/Cv | supercell, mesh and strain | 0.65 − 0.74 | −0.09 |
| Cp (J/(K mol of atoms)) | supercell, mesh and strain | 23.55 − 23.54 | 0.01 |
| Cp (J/(K mol of atoms)) | the expansion's bar | 2 × 7.72/59.43 × 0.31, which is Cp − Cv | 0.08 |
| Vibrational entropy (J/(K mol of atoms)) | supercell, mesh and strain | 38.24 − 38.27 | −0.03 |
| Static bulk modulus (GPa) | supercell, mesh and strain | 14.50 − 14.49 | 0.01 |

A value's bar is the root of the sum of the squares of its changes, and at least one in the last place that is printed.

### The polymorph's values

| At 300 K | Value | Error bar | The bar covers |
| --- | --- | --- | --- |
| Volume expansion, first order (10⁻⁶/K) | 59.4 | ±7.7 | supercell, mesh and strain |
| Grüneisen parameter, αBV/Cv | 0.74 | ±0.09 | supercell, mesh and strain |
| Cp (J/(K mol of atoms)) | 23.54 | ±0.08 | supercell, mesh and strain; the expansion's bar |
| Vibrational entropy (J/(K mol of atoms)) | 38.27 | ±0.03 | supercell, mesh and strain |
| Static bulk modulus (GPa) | 14.5 | ±0.1 | supercell, mesh and strain |
| Cp (J/(g K)) | 0.303 | ±0.001 | supercell, mesh and strain; the expansion's bar |
| Debye temperature of the hot limit, from the mean square frequency (K) | 357 | not calculated | nothing |

The linear expansion of S3 at 300 K, to first order and in 10⁻⁶/K, is:

| Run | Along a | Along b | Along c | Least principal value | Middle | Greatest |
| --- | --- | --- | --- | --- | --- | --- |
| Main | 8.8 | 8.8 | 41.8 | 8.8 | 8.8 | 41.8 |
| Repeated with other settings | 16.8 | 16.8 | 18.1 | 16.8 | 16.8 | 18.1 |

No bar covers anharmonicity beyond the quasi-harmonic level or the functional's error. The two runs' linear values differ by over half of their range, so the anisotropy isn't resolved. For S3 the route over volume gave too little to compare with, so the expansion's bar lacks the two theories' difference, which may be its largest part. For these phonons DFT's structure of S3 was relaxed afresh in the learned potential, which changed it by −5.3% in volume and up to 0.21 Å in an atom's place. The phonons are those of the result, which can differ from the search's structure too. With the force constants interpolated between the supercell's own wave vectors, S3 has imaginary modes down to 0.53i THz, which are left out of any sum that meets them. At q = (1/2, 0, 0) in the conventional cell's reciprocal axes, interpolation gives 0.53i THz, and a supercell that holds that wave vector gives 0.52i THz. So the structure may distort when cold, and values that hang on the lowest modes are unsure. Values above room temperature assume that the phase survives. The electrons' heat capacity is left out.

## Powder patterns and thermal motion of polymorph S3

DFT here is VASP in r²SCAN+rVV10.

The phonons here are calculated in the learned interatomic potential that was used for the structure search.

A powder pattern is how a laboratory would recognise the phase. The lines' places follow from the cell by Bragg's law, λ = 2d sin θ, and their strengths from the structure factor F = Σ f·exp(−2π² g·U·g)·exp(2πi g·r), summed over the atoms. Here g is the reciprocal vector of length 1/d, r an atom's place, U its tensor of mean square displacements, and f its scattering strength. For X-rays f starts at the atomic number and falls with sin θ/λ, and for neutrons it's a fixed length, which doesn't grow with the atomic number. Both come from standard tables for neutral, natural atoms. The wavelength is set to λ = 1.5406 Å (copper Kα₁) throughout.

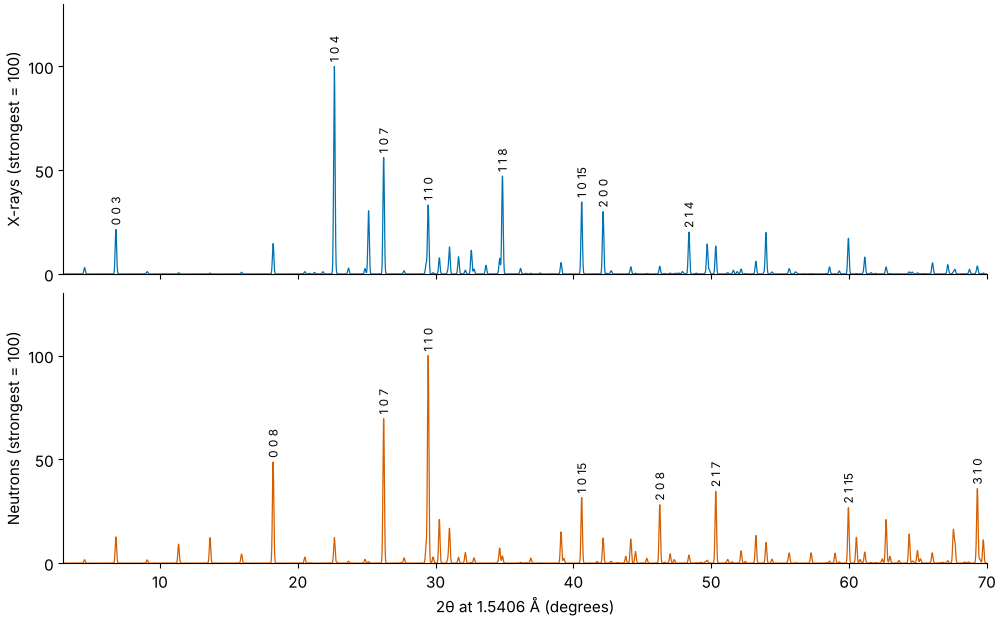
The calculated powder pattern of S3, for X-rays (top) and neutrons (bottom). Lines are given a full width of 0.12°, and some strong peaks are labelled, in the conventional cell of S3, by the reflection that adds the most at their top.

### Polymorph S3

DFT's static cell, in P4mm, has a = 4.271, b = 4.271 and c = 38.454 Å, with α = 90.0°, β = 90.0° and γ = 90.0°. The thermal strain comes from the learned potential's phonons in twelve strained cells. To first order it is the elastic compliance times Σ E·γ/V, where E is a mode's energy with its zero-point part, γ its Grüneisen tensor and V the volume. At 300 K that gives 0.30%, 0.30% and 1.24% along a, b and c. The cell then has a = 4.284, b = 4.284 and c = 38.932 Å, with α = 90.0°, β = 90.0° and γ = 90.0°, which is 1.8% larger in volume. The fractional coordinates are left as DFT's.

#### Thermal motion

An atom of mass m has U = Σ E·e·e*/(m·ω²), averaged over the mesh's wave vectors and summed over the branches, where E is a mode's energy with its zero-point part and e the atom's part of its eigenvector. These come from the learned potential's harmonic phonons, on a mesh of 20×20×2. A finite mesh misses a little of the longest waves' motion. At 300 K the distinct sites have the following, in Å², with B = 8π²U for the mean.

| Element and Wyckoff letter | x | y | z | Least U | Middle | Greatest | Mean U | B |
| --- | --- | --- | --- | --- | --- | --- | --- | --- |
| Si a | 0.0000 | 0.0000 | 0.7627 | 0.0092 | 0.0092 | 0.0212 | 0.0132 | 1.04 |
| Si b | 0.4996 | 0.4996 | 0.1274 | 0.0095 | 0.0095 | 0.0240 | 0.0143 | 1.13 |
| Si b | 0.4998 | 0.4998 | 0.8377 | 0.0093 | 0.0093 | 0.0231 | 0.0139 | 1.10 |
| Si a | 0.9994 | 0.9994 | 0.2024 | 0.0095 | 0.0095 | 0.0240 | 0.0143 | 1.13 |
| Si a | 0.0010 | 0.0010 | 0.4916 | 0.0093 | 0.0093 | 0.0231 | 0.0139 | 1.10 |
| Si b | 0.5008 | 0.5008 | 0.5665 | 0.0092 | 0.0092 | 0.0211 | 0.0132 | 1.04 |
| Ti c | 0.0009 | 0.5009 | 0.5291 | 0.0094 | 0.0098 | 0.0148 | 0.0114 | 0.90 |
| Ti c | 0.4999 | 0.9999 | 0.8002 | 0.0095 | 0.0099 | 0.0148 | 0.0114 | 0.90 |
| Ti c | 0.9995 | 0.4995 | 0.1649 | 0.0098 | 0.0098 | 0.0163 | 0.0120 | 0.95 |
| Ba a | 0.0003 | 0.0003 | 0.3469 | 0.0383 | 0.0802 | 0.0802 | 0.0662 | 5.23 |
| Ba a | 0.0007 | 0.0007 | 0.6096 | 0.0141 | 0.0141 | 0.0171 | 0.0151 | 1.19 |
| Ba b | 0.4993 | 0.4993 | 0.2456 | 0.0145 | 0.0145 | 0.0169 | 0.0153 | 1.21 |
| Ba a | 0.9997 | 0.9997 | 0.8811 | 0.0143 | 0.0143 | 0.0161 | 0.0149 | 1.18 |
| Ba b | 0.5011 | 0.5011 | 0.4483 | 0.0143 | 0.0143 | 0.0160 | 0.0149 | 1.17 |
| Ba b | 0.4995 | 0.4995 | 0.9826 | 0.0383 | 0.0789 | 0.0789 | 0.0653 | 5.16 |
| Ba a | 0.9997 | 0.9997 | 0.0840 | 0.0145 | 0.0145 | 0.0168 | 0.0153 | 1.21 |
| Ba b | 0.5001 | 0.5001 | 0.7196 | 0.0141 | 0.0141 | 0.0172 | 0.0152 | 1.20 |

| T (K) | Mean U of Si | Mean U of Ti | Mean U of Ba |
| --- | --- | --- | --- |
| 0 | 0.0032 | 0.0023 | 0.0022 |
| 100 | 0.0056 | 0.0045 | 0.0095 |
| 200 | 0.0096 | 0.0079 | 0.0186 |
| 300 | 0.0138 | 0.0116 | 0.0278 |
| 400 | 0.0181 | 0.0153 | 0.0370 |
| 600 | 0.0269 | 0.0228 | 0.0554 |
| 900 | 0.0402 | 0.0340 | 0.0831 |

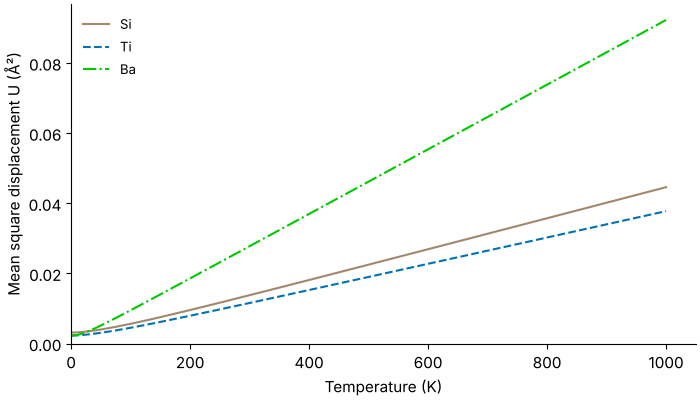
The harmonic mean square displacement along one direction in S3, averaged over directions and over each element's atoms. What remains at 0 K is zero-point motion.

#### The strongest X-ray line, worked through

For 1 0 4, d = 3.9211 Å, so 2θ = 22.66° and sin θ/λ = 0.1275 per Å. Each element's sum is over its atoms in the calculated cell of 20, and holds their phases and thermal factors.

| Element | f (electrons) | Sum, real part | Imaginary part |
| --- | --- | --- | --- |
| Si | 11.36 | −2.471 | 3.964 |
| Ti | 18.41 | 0.000 | 0.000 |
| Ba | 49.30 | 3.683 | −5.913 |

Adding f times each sum gives |F| = 290.4 electrons. The line's strength is |F|² times the number of equivalent reflections, 8, times the Lorentz and polarisation factor (1 + cos²2θ)/(sin²θ·cos θ) = 48.9. Neutrons have the same form without the factor 1 + cos²2θ.

#### Lines

From 2θ = 3.1° to 70°, 80 distinct reflections reach 1% of the strongest for X-rays or for neutrons. Reflections that overlap are listed apart.

| h k l | d (Å) | 2θ (°) | Equivalents | X-ray F (electrons) | X-ray strength (strongest = 100) | Neutron F (fm) | Neutron strength (strongest = 100) |
| --- | --- | --- | --- | --- | --- | --- | --- |
| 0 0 2 | 19.4662 | 4.54 | 2 | 20.0 | 3.1 | 2.4 | 1.7 |
| 0 0 3 | 12.9774 | 6.81 | 2 | 79.1 | 21.4 | 9.9 | 12.7 |
| 0 0 4 | 9.7331 | 9.08 | 2 | 24.2 | 1.1 | 4.6 | 1.6 |
| 0 0 5 | 7.7865 | 11.35 | 2 | 21.9 | 0.6 | 13.9 | 9.1 |
| 0 0 6 | 6.4887 | 13.64 | 2 | 20.9 | 0.4 | 19.4 | 12.3 |
| 0 0 7 | 5.5618 | 15.92 | 2 | 35.8 | 0.8 | 13.5 | 4.4 |
| 0 0 8 | 4.8665 | 18.21 | 2 | 177.2 | 14.6 | 51.4 | 48.8 |
| 0 0 9 | 4.3258 | 20.51 | 2 | 55.0 | 1.1 | 14.0 | 2.9 |
| 1 0 3 | 4.0681 | 21.83 | 8 | 28.8 | 1.1 | 0.4 | 0.0 |
| 1 0 4 | 3.9211 | 22.66 | 8 | 290.4 | 100.0 | 15.9 | 12.3 |
| 1 0 5 | 3.7536 | 23.68 | 8 | 51.3 | 2.8 | 4.7 | 1.0 |
| 1 0 6 | 3.5754 | 24.88 | 8 | 51.6 | 2.6 | 6.7 | 1.8 |
| 0 0 11 | 3.5393 | 25.14 | 2 | 357.3 | 30.5 | 8.5 | 0.7 |
| 1 0 7 | 3.3942 | 26.23 | 8 | 253.5 | 56.0 | 43.7 | 69.7 |
| 1 0 8 | 3.2159 | 27.72 | 8 | 44.3 | 1.5 | 8.8 | 2.5 |
| 1 0 9 | 3.0442 | 29.31 | 8 | 82.6 | 4.7 | 15.8 | 7.4 |
| 1 1 0 | 3.0289 | 29.47 | 4 | 312.1 | 33.2 | 82.6 | 100.0 |
| 1 1 2 | 2.9931 | 29.83 | 8 | 27.9 | 0.5 | 8.7 | 2.1 |
| 1 1 3 | 2.9499 | 30.27 | 8 | 109.9 | 7.8 | 27.5 | 21.1 |
| 1 1 4 | 2.8925 | 30.89 | 8 | 46.2 | 1.3 | 7.8 | 1.6 |
| 1 0 10 | 2.8815 | 31.01 | 8 | 145.4 | 12.9 | 25.1 | 16.8 |
| 1 1 5 | 2.8233 | 31.67 | 8 | 119.3 | 8.3 | 10.6 | 2.9 |
| 0 0 14 | 2.7809 | 32.16 | 2 | 112.8 | 1.8 | 28.7 | 5.1 |
| 1 1 6 | 2.7451 | 32.59 | 8 | 143.9 | 11.4 | 3.8 | 0.3 |
| 1 0 11 | 2.7289 | 32.79 | 8 | 65.5 | 2.3 | 10.3 | 2.5 |
| 1 1 7 | 2.6605 | 33.66 | 8 | 90.0 | 4.1 | 1.3 | 0.0 |
| 1 0 12 | 2.5867 | 34.65 | 8 | 124.8 | 7.5 | 18.4 | 7.3 |
| 1 1 8 | 2.5720 | 34.85 | 8 | 315.3 | 47.1 | 12.7 | 3.4 |
| 1 1 9 | 2.4817 | 36.17 | 8 | 78.4 | 2.7 | 4.6 | 0.4 |
| 0 0 16 | 2.4333 | 36.91 | 2 | 55.3 | 0.3 | 22.4 | 2.4 |
| 1 1 11 | 2.3017 | 39.10 | 8 | 122.1 | 5.5 | 29.5 | 15.1 |
| 0 0 17 | 2.2901 | 39.31 | 2 | 4.4 | 0.0 | 23.1 | 2.3 |
| 1 0 15 | 2.2201 | 40.60 | 8 | 320.1 | 34.7 | 44.2 | 31.6 |
| 2 0 0 | 2.1418 | 42.16 | 4 | 439.0 | 30.0 | 39.9 | 12.1 |
| 2 0 3 | 2.1133 | 42.75 | 8 | 65.0 | 1.3 | 7.0 | 0.7 |
| 2 0 5 | 2.0653 | 43.80 | 8 | 5.3 | 0.0 | 15.2 | 3.3 |
| 0 0 19 | 2.0491 | 44.16 | 2 | 210.7 | 3.1 | 56.1 | 11.0 |
| 2 0 6 | 2.0341 | 44.51 | 8 | 34.9 | 0.3 | 20.2 | 5.6 |
| 2 0 7 | 1.9989 | 45.33 | 8 | 31.1 | 0.3 | 13.1 | 2.3 |
| 2 0 8 | 1.9606 | 46.27 | 8 | 120.9 | 3.7 | 46.7 | 28.2 |
| 1 0 18 | 1.9310 | 47.02 | 8 | 40.2 | 0.4 | 19.0 | 4.6 |
| 2 0 9 | 1.9196 | 47.32 | 8 | 31.0 | 0.2 | 11.7 | 1.7 |
| 2 1 4 | 1.8797 | 48.38 | 16 | 210.2 | 20.1 | 12.5 | 3.8 |
| 2 0 11 | 1.8327 | 49.71 | 8 | 258.7 | 14.4 | 11.0 | 1.4 |
| 1 1 17 | 1.8271 | 49.87 | 8 | 96.7 | 2.0 | 2.2 | 0.1 |
| 2 1 7 | 1.8115 | 50.33 | 16 | 179.6 | 13.4 | 39.4 | 34.7 |
| 2 1 8 | 1.7828 | 51.20 | 16 | 39.5 | 0.6 | 9.1 | 1.8 |
| 0 0 22 | 1.7697 | 51.61 | 2 | 190.6 | 1.8 | 3.5 | 0.0 |
| 1 1 18 | 1.7606 | 51.89 | 8 | 76.1 | 1.1 | 3.7 | 0.1 |
| 2 1 9 | 1.7519 | 52.17 | 16 | 77.8 | 2.3 | 16.8 | 5.9 |
| 2 1 10 | 1.7191 | 53.24 | 16 | 128.7 | 6.1 | 25.6 | 13.4 |
| 1 1 19 | 1.6975 | 53.97 | 8 | 319.1 | 18.1 | 18.9 | 3.6 |
| 2 0 14 | 1.6971 | 53.99 | 8 | 103.1 | 1.9 | 25.6 | 6.5 |
| 2 1 11 | 1.6850 | 54.41 | 16 | 52.6 | 1.0 | 9.8 | 1.9 |
| 2 1 12 | 1.6499 | 55.66 | 16 | 87.0 | 2.5 | 15.7 | 4.7 |
| 2 0 16 | 1.6079 | 57.25 | 8 | 30.1 | 0.1 | 23.4 | 5.0 |
| 1 0 23 | 1.5744 | 58.58 | 8 | 150.4 | 3.3 | 10.5 | 1.0 |
| 2 0 17 | 1.5645 | 58.99 | 8 | 17.0 | 0.0 | 23.6 | 4.8 |
| 0 0 25 | 1.5573 | 59.29 | 2 | 202.5 | 1.5 | 16.3 | 0.6 |
| 2 1 15 | 1.5416 | 59.96 | 16 | 247.6 | 17.2 | 39.8 | 26.8 |
| 1 1 22 | 1.5283 | 60.53 | 8 | 32.0 | 0.1 | 38.7 | 12.5 |
| 2 0 18 | 1.5221 | 60.80 | 8 | 31.7 | 0.1 | 14.4 | 1.7 |
| 2 2 0 | 1.5145 | 61.15 | 4 | 346.0 | 8.0 | 36.0 | 5.3 |
| 2 2 5 | 1.4867 | 62.41 | 8 | 15.6 | 0.0 | 15.9 | 2.0 |
| 2 0 19 | 1.4808 | 62.69 | 8 | 162.7 | 3.4 | 51.5 | 21.0 |
| 2 2 6 | 1.4750 | 62.97 | 8 | 39.4 | 0.2 | 20.3 | 3.3 |
| 2 2 7 | 1.4614 | 63.62 | 8 | 28.1 | 0.1 | 12.6 | 1.2 |
| 2 2 8 | 1.4462 | 64.37 | 8 | 91.9 | 1.0 | 43.0 | 14.1 |
| 2 1 18 | 1.4343 | 64.96 | 16 | 47.2 | 0.5 | 20.1 | 6.1 |
| 1 1 24 | 1.4303 | 65.17 | 8 | 11.0 | 0.0 | 14.0 | 1.5 |
| 1 0 26 | 1.4137 | 66.04 | 8 | 158.0 | 2.8 | 24.6 | 4.5 |
| 3 0 4 | 1.4128 | 66.08 | 8 | 163.7 | 3.0 | 9.9 | 0.7 |
| 2 2 11 | 1.3926 | 67.17 | 8 | 202.0 | 4.5 | 12.7 | 1.2 |
| 1 1 25 | 1.3852 | 67.57 | 8 | 89.3 | 0.9 | 46.7 | 15.5 |
| 3 0 7 | 1.3831 | 67.69 | 8 | 140.8 | 2.1 | 36.0 | 9.2 |
| 2 0 22 | 1.3644 | 68.74 | 8 | 145.0 | 2.2 | 1.2 | 0.0 |
| 3 0 9 | 1.3560 | 69.23 | 8 | 73.6 | 0.6 | 17.1 | 2.0 |
| 3 1 0 | 1.3546 | 69.31 | 8 | 189.3 | 3.7 | 71.5 | 35.2 |
| 3 1 2 | 1.3513 | 69.50 | 16 | 2.3 | 0.0 | 10.4 | 1.5 |
| 3 1 3 | 1.3473 | 69.74 | 16 | 47.1 | 0.4 | 28.7 | 11.2 |

### Limits

Texture, absorption, anomalous scattering and diffuse scattering are left out. For these phonons DFT's structure of S3 was relaxed afresh in the learned potential, which changed it by −5.3% in volume and up to 0.21 Å in an atom's place. Only the thermal motion and expansion come from the result, which can differ from the search's structure too. With the force constants interpolated between the supercell's own wave vectors, S3 has imaginary modes down to 0.53i THz, which are left out of any sum that meets them. At q = (1/2, 0, 0) in the conventional cell's reciprocal axes, interpolation gives 0.53i THz, and a supercell that holds that wave vector gives 0.52i THz. So the structure may distort when cold, and values that hang on the lowest modes are unsure.

## Local structure and the atoms' vibrations of polymorph S3

The phonons here are calculated in the learned interatomic potential that was used for the structure search.

Total scattering and X-ray absorption fine structure see distances between atoms, blurred by vibration. Neighbours tend to move together, so the blur is less than their separate motions would give. For two atoms joined by the unit vector d, the mean square relative displacement is σ² = d·U₁·d + d·U₂·d − 2⟨(d·u₁)(d·u₂)⟩, where U is an atom's own mean square displacement and the last term is summed over all the phonons with their phases.

### Polymorph S3

The phonons are the learned potential's, from a supercell of 1320 atoms and a mesh of 20×20×2 wave vectors. Distances are those of its static structure, with no thermal expansion.

#### Near contacts

Each row is a set of contacts that symmetry makes equal, in the first shell of its two elements. Two elements are listed if their shortest distance is within 1.25 times the larger of their nearest-neighbour distances. A shell ends at the widest gap in their distances that begins within 1.35 times the shortest. σ² is in Å². The last column is the share of the two atoms' separate motion at 300 K that their moving together removes.

| Pair | Length (Å) | In the primitive cell | σ² at 20 K | σ² at 100 K | σ² at 200 K | σ² at 300 K | σ² at 450 K | σ² at 600 K | Correlation |
| --- | --- | --- | --- | --- | --- | --- | --- | --- | --- |
| Ti–Si | 2.595 | 8 | 0.0033 | 0.0035 | 0.0045 | 0.0060 | 0.0083 | 0.0108 | 75% |
| Ti–Si | 2.598 | 8 | 0.0033 | 0.0036 | 0.0047 | 0.0061 | 0.0086 | 0.0112 | 76% |
| Ti–Si | 2.599 | 8 | 0.0034 | 0.0036 | 0.0047 | 0.0062 | 0.0087 | 0.0113 | 75% |
| Ba–Si | 3.405 | 8 | 0.0041 | 0.0060 | 0.0098 | 0.0140 | 0.0206 | 0.0272 | 48% |
| Ba–Si | 3.406 | 8 | 0.0041 | 0.0059 | 0.0098 | 0.0140 | 0.0206 | 0.0272 | 49% |
| Ba–Si | 3.416 | 8 | 0.0041 | 0.0061 | 0.0101 | 0.0144 | 0.0212 | 0.0281 | 45% |
| Ti–Ti | 3.027 | 8 | 0.0040 | 0.0056 | 0.0090 | 0.0129 | 0.0189 | 0.0250 | 33% |
| Ti–Ti | 3.027 | 4 | 0.0040 | 0.0056 | 0.0092 | 0.0131 | 0.0192 | 0.0254 | 33% |
| Ba–Ti | 3.712 | 8 | 0.0035 | 0.0056 | 0.0097 | 0.0141 | 0.0209 | 0.0277 | 50% |
| Ba–Ti | 3.713 | 8 | 0.0035 | 0.0057 | 0.0098 | 0.0143 | 0.0211 | 0.0281 | 53% |
| Ba–Ti | 3.726 | 8 | 0.0036 | 0.0058 | 0.0100 | 0.0146 | 0.0216 | 0.0286 | 50% |

Where a shell is narrow, a measurement sees its thermal σ² and the static variance of its lengths added together. By kind, and split at any gap of over 0.2 Å, these are:

| Pair | Contacts in the primitive cell | Mean length (Å) | Static variance (Å²) | Thermal σ² at 20 K (Å²) | At 300 K | Range of lengths (Å) | Range of σ² at 300 K |
| --- | --- | --- | --- | --- | --- | --- | --- |
| Ti–Si | 24 | 2.597 | 0.0000 | 0.0033 | 0.0061 | 2.595 to 2.599 | 0.0060 to 0.0062 |
| Ba–Si | 24 | 3.409 | 0.0000 | 0.0041 | 0.0142 | 3.405 to 3.416 | 0.0140 to 0.0144 |
| Ti–Ti | 12 | 3.027 | 0.0000 | 0.0040 | 0.0130 | 3.027 to 3.027 | 0.0129 to 0.0131 |
| Ba–Ti | 24 | 3.717 | 0.0000 | 0.0035 | 0.0143 | 3.712 to 3.726 | 0.0141 to 0.0146 |

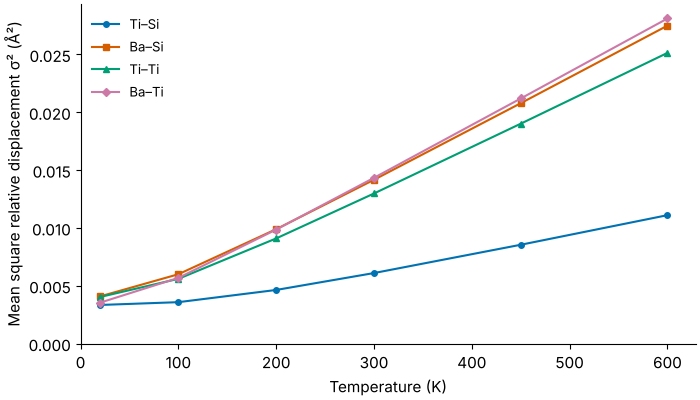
The mean σ² of each kind of near contact in S3. A stiff bond has a small value that rises slowly.

#### Pair distribution

Every pair within 13.5 Å adds a Gaussian of variance σ² at its distance. With ρᵢⱼ(r) the pairs of two elements per Å and per atom, each counted from both of its atoms, ρ the atoms per Å³ and w an element's weight, G(r) = Σ wᵢ·wⱼ·ρᵢⱼ(r)/(⟨w⟩²·r) − 4πr·ρ. Here ρ = 1/33.223. For X-rays w is taken as the atomic number, and for neutrons it is the natural element's scattering length in pymatgen's table. That length is negative for Ti, whose pairs with the other elements give negative peaks. At 300 K, in 1/Å²:

| r (Å) | X-rays | neutrons |
| --- | --- | --- |
| 1.20 | −0.45 | −0.45 |
| 1.30 | −0.49 | −0.49 |
| 1.40 | −0.53 | −0.53 |
| 1.50 | −0.57 | −0.57 |
| 1.60 | −0.61 | −0.61 |
| 1.70 | −0.64 | −0.64 |
| 1.80 | −0.68 | −0.68 |
| 1.90 | −0.72 | −0.72 |
| 2.00 | −0.76 | −0.76 |
| 2.10 | −0.79 | −0.79 |
| 2.20 | −0.83 | −0.83 |
| 2.30 | −0.87 | −0.88 |
| 2.40 | −0.85 | −1.51 |
| 2.50 | −0.31 | −7.38 |
| 2.60 | 0.33 | −14.36 |
| 2.70 | −0.48 | −6.37 |
| 2.80 | −0.93 | −1.00 |
| 2.90 | −0.75 | 0.73 |
| 3.00 | −0.53 | 2.10 |
| 3.10 | −0.62 | 1.80 |
| 3.20 | −0.64 | 2.03 |
| 3.30 | −0.07 | 5.63 |
| 3.40 | 0.47 | 8.35 |
| 3.50 | 0.39 | 4.30 |
| 3.60 | 0.62 | −3.57 |
| 3.70 | 1.08 | −8.33 |
| 3.80 | 0.47 | −7.00 |
| 3.90 | −0.56 | −3.17 |
| 4.00 | −0.69 | 0.18 |
| 4.10 | 0.30 | 4.93 |
| 4.20 | 1.82 | 11.11 |
| 4.30 | 2.51 | 13.02 |
| 4.40 | 1.87 | 9.02 |
| 4.50 | 0.96 | 4.93 |
| 4.60 | 0.47 | 3.16 |
| 4.70 | 0.26 | 2.07 |
| 4.80 | 0.20 | −0.25 |
| 4.90 | 0.30 | −4.98 |
| 5.00 | 0.16 | −8.62 |
| 5.10 | −0.56 | −6.86 |
| 5.20 | −1.35 | −3.23 |
| 5.30 | −1.71 | −1.74 |
| 5.40 | −1.57 | −2.32 |
| 5.50 | −0.68 | −5.28 |
| 5.60 | 0.73 | −9.78 |
| 5.70 | 1.09 | −10.63 |
| 5.80 | 0.13 | −5.92 |
| 5.90 | −0.40 | 0.23 |
| 6.00 | −0.03 | 5.22 |
| 6.10 | 0.20 | 7.44 |
| 6.20 | −0.23 | 6.29 |
| 6.30 | −0.99 | 3.27 |
| 6.40 | −1.49 | −0.12 |
| 6.50 | −1.38 | −2.59 |
| 6.60 | −0.70 | −1.97 |
| 6.70 | 0.30 | 2.49 |
| 6.80 | 1.15 | 7.25 |
| 6.90 | 1.43 | 8.28 |
| 7.00 | 1.15 | 4.60 |
| 7.10 | 0.48 | −0.47 |
| 7.20 | −0.27 | −1.94 |
| 7.30 | −0.64 | 0.86 |
| 7.40 | −0.51 | 4.45 |
| 7.50 | −0.16 | 6.05 |
| 7.60 | 0.11 | 5.06 |
| 7.70 | 0.27 | 1.52 |
| 7.80 | 0.35 | −2.94 |
| 7.90 | 0.10 | −4.87 |
| 8.00 | −0.26 | −4.21 |

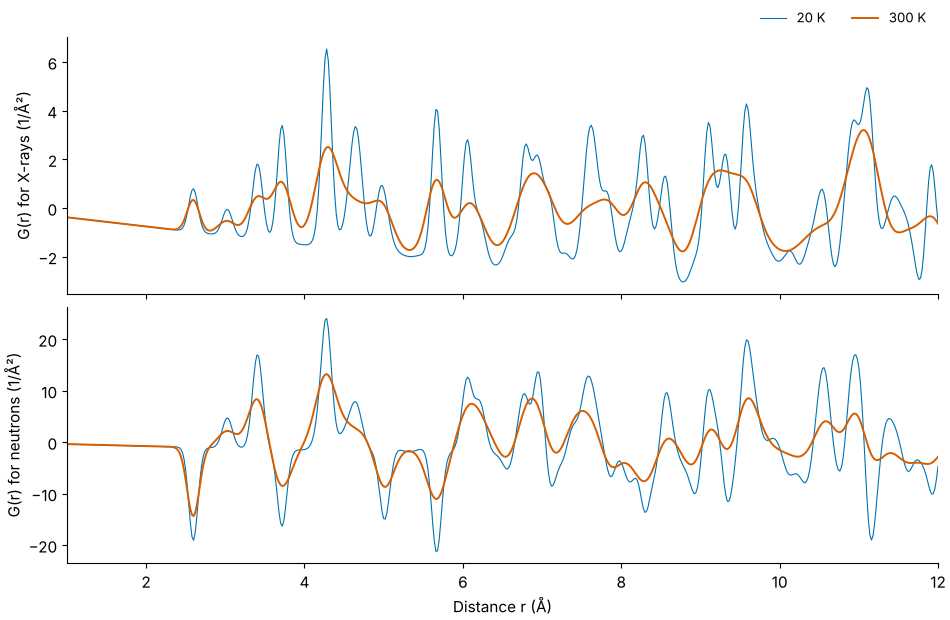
The reduced pair distribution function of S3 at 20 and 300 K, weighted for X-rays and for neutrons. The peaks' widths come from harmonic vibration alone, with no instrument's blur.

#### Kinetic energies and isotopes

An atom's kinetic energy K is half of its share of every mode's energy, and its mean force constant is its mass times its mean square angular frequency. K exceeds the classical 3kT/2 by an amount that, when hot, goes as the force constant over the mass, so among one element's sites the stiffest draws the heavy isotopes most. Modes too soft to count elsewhere are given their classical energy here. For a nominal isotope one unit heavier than the element's mean mass m, whether or not it has one, ln β = (K/kT − 3/2)/(m + 1), to first order in the mass. For the first site below at 300 K that is (43.824/25.852 − 1.5)/(28.09 + 1) = 6.71×10⁻³. Between two phases at equilibrium the difference of their 1000 ln β is the vibrational part of the fractionation, per thousand. In the heaviest elements the nucleus's size matters more.

| Element | Atoms | Nearest neighbour (Å) | K at 20 K (meV) | K at 300 K | K at 600 K | Force constant (N/m) | 1000 ln β at 300 K | At 600 K |
| --- | --- | --- | --- | --- | --- | --- | --- | --- |
| Si | 2 | 2.595 | 23.251 | 43.824 | 80.143 | 116 | 6.71 | 1.72 |
| Si | 2 | 2.598 | 23.164 | 43.792 | 80.126 | 115 | 6.67 | 1.71 |
| Si | 2 | 2.599 | 23.119 | 43.775 | 80.117 | 115 | 6.65 | 1.70 |
| Ti | 4 | 2.595 | 18.545 | 42.164 | 79.284 | 132 | 2.68 | 0.68 |
| Ti | 2 | 2.598 | 18.467 | 42.138 | 79.271 | 131 | 2.66 | 0.68 |
| Ba | 2 | 4.281 | 4.555 | 38.943 | 77.639 | 18 | 0.05 | 0.01 |
| Ba | 2 | 3.416 | 6.832 | 39.200 | 77.768 | 46 | 0.12 | 0.03 |
| Ba | 2 | 3.406 | 7.056 | 39.232 | 77.784 | 50 | 0.13 | 0.03 |
| Ba | 2 | 3.405 | 7.062 | 39.233 | 77.784 | 50 | 0.13 | 0.03 |

### Limits

The motion is harmonic, so the peaks are symmetric. These values have no error bar of their own. For these phonons DFT's structure of S3 was relaxed afresh in the learned potential, which changed it by −5.3% in volume and up to 0.21 Å in an atom's place. The phonons are those of the result, which can differ from the search's structure too. With the force constants interpolated between the supercell's own wave vectors, S3 has imaginary modes down to 0.53i THz, which are left out of any sum that meets them. At q = (1/2, 0, 0) in the conventional cell's reciprocal axes, interpolation gives 0.53i THz, and a supercell that holds that wave vector gives 0.52i THz. So the structure may distort when cold, and values that hang on the lowest modes are unsure.

